# Simulated properties of Ca2Sn5I2O6, polymorph S2

The nominal charges in Ca2Sn5I2O6 are Ca +2, Sn +2, I -1 and O -2. A structure search gave the polymorphs and their orderings their names. “The learned potential” is the interatomic potential of that search. Our DFT code, like VASP, is a plane-wave DFT code. These logs supplement a report on the compound, whose other calculations supply the inputs that aren't derived here.

S2, an ordered state, as relaxed in r²SCAN+rVV10 with no U, in fractional coordinates:
P-1; a 8.336, b 9.403, c 10.291, α 93.1, β 96.4, γ 114.7
Ca 2i 0.101 0.571 0.358
Ca 1h 0.500 0.500 0.500
Ca 1c 0.000 0.500 0.000
Sn 2i 0.758 0.644 0.214
Sn 2i 0.996 0.810 0.568
Sn 2i 0.675 0.275 0.252
Sn 2i 0.543 0.229 0.880
Sn 2i 0.710 0.654 0.809
I 2i 0.855 0.129 0.931
I 2i 0.464 0.169 0.583
O 2i 0.855 0.475 0.175
O 2i 0.132 0.659 0.585
O 2i 0.222 0.384 0.375
O 2i 0.939 0.717 0.376
O 2i 0.564 0.444 0.295
O 2i 0.738 0.445 0.851
Ca has 6 or 7 I/O at 2.25–3.38 Å; Sn has 3 I/O at 2.00–3.12 Å.
By those neighbours, the Ca polyhedra share edges with one another and form sheets; the Sn polyhedra share corners and edges with one another and form chains. All the bonds between cations and anions together form sheets.

A calculation below may use another cell or other axes, or relax the structure again.

## Charges and bonding of Ca2Sn5I2O6 in polymorph S2

It is one ordered structure, in space group P-1.

Bader's analysis divides space at the surfaces across which the electron density has no gradient, so that each nucleus has a basin. The basins were found in the density of all electrons, rebuilt from the projector-augmented waves, with the weights of Yu and Trinkle in critic2. The smooth valence density was then added up in them, since a grid can't resolve the cusps at the nuclei.

The cell has 30 atoms, and these vectors in Å, which fix the axes x, y and z and all fractional coordinates: a₁ = (8.3357, -0.0018, -0.0030); a₂ = (-3.9298, 8.5427, -0.0241); a₃ = (-1.1410, -1.1134, 10.1663). The density is that of r²SCAN+rVV10 in VASP at 600 eV, on a 3×2×2 mesh of k-points, and is tabulated on a grid of 120×144×150 points.

```
       N       E                     dE             d eps       ncg     rms          rms(c)
DAV:   1    -0.509038396902E+03   -0.50904E+03   -0.91325E+00  4944   0.351E+01    0.378E+00
DAV:   2    -0.508991282291E+03    0.47115E-01   -0.16111E+00  5248   0.179E+01    0.271E+00
DAV:   3    -0.508970169250E+03    0.21113E-01   -0.37969E-01  5376   0.740E+00    0.233E+00
DAV:   4    -0.508992471217E+03   -0.22302E-01   -0.10886E-01  5376   0.444E+00    0.123E+00
DAV:   5    -0.508994193645E+03   -0.17224E-02   -0.73569E-02  5256   0.442E+00    0.266E-01
DAV:   6    -0.508995680419E+03   -0.14868E-02   -0.25041E-02  5216   0.181E+00    0.317E-01
DAV:   7    -0.508995662841E+03    0.17578E-04   -0.41587E-03  5184   0.564E-01    0.243E-01
DAV:   8    -0.508995337476E+03    0.32537E-03   -0.81975E-04  4920   0.406E-01    0.166E-01
DAV:   9    -0.508994915896E+03    0.42158E-03   -0.18209E-03  4256   0.410E-01    0.585E-02
DAV:  10    -0.508994696792E+03    0.21910E-03   -0.51917E-04  4344   0.237E-01    0.566E-02
DAV:  11    -0.508994699631E+03   -0.28388E-05   -0.17387E-04  3752   0.120E-01    0.272E-02
DAV:  12    -0.508994652559E+03    0.47072E-04   -0.28591E-05  2408   0.740E-02    0.152E-02
DAV:  13    -0.508994603942E+03    0.48617E-04   -0.45743E-05  3056   0.778E-02    0.139E-02
DAV:  14    -0.508994599469E+03    0.44735E-05   -0.72575E-06  2088   0.682E-02
   1 F= -.50899460E+03 E0= -.50899460E+03  d E =-.227250E-32
```

This is critic2's table, with the atoms in order of atomic number. Volumes are in bohr³, each of 0.14818 Å³. The last column has the valence electrons in each basin, and the columns cp, ncp and mult, which label the sites, aren't used. Nor are Pop and Lap, the sums of the whole density and its Laplacian, which the cusps spoil.

```
* Integrated atomic properties
# Integrable properties 1 to 4
# Id   cp   ncp   Name  Z   mult     Volume            Pop             Lap          electrons
  1    1    1      O    8   --   1.02390626E+02  9.36037211E+00  4.83556909E+00  7.38310796E+00
  2    2    2      O    8   --   1.03211297E+02  9.39470053E+00 -4.57528951E+00  7.36274242E+00
  3    3    3      O    8   --   1.04180011E+02  9.36242132E+00 -5.81745412E-01  7.38556745E+00
  4    4    4      O    8   --   1.17721909E+02  9.29479997E+00  2.65324873E+00  7.33588237E+00
  5    5    2      O    8   --   1.03211297E+02  9.39470053E+00 -4.57528951E+00  7.36274242E+00
  6    6    3      O    8   --   1.04180011E+02  9.36242132E+00 -5.81745412E-01  7.38556745E+00
  7    7    4      O    8   --   1.17721909E+02  9.29479997E+00  2.65324873E+00  7.33588237E+00
  8    8    5      O    8   --   9.98190796E+01  9.37483960E+00  3.64608548E-01  7.36915073E+00
  9    9    6      O    8   --   1.07512661E+02  9.33092301E+00 -7.45903123E+00  7.36931653E+00
  10   10   1      O    8   --   1.02390626E+02  9.36037211E+00  4.83556909E+00  7.38310796E+00
  11   11   5      O    8   --   9.98190796E+01  9.37483960E+00  3.64608548E-01  7.36915073E+00
  12   12   6      O    8   --   1.07512661E+02  9.33092301E+00 -7.45903123E+00  7.36931653E+00
  13   13   7      Ca   20  --   8.50024369E+01  1.85438093E+01 -2.58570803E+00  8.40281109E+00
  14   14   8      Ca   20  --   8.48726354E+01  2.84148923E+01  1.20365542E+01  8.42957291E+00
  15   15   7      Ca   20  --   8.50024369E+01  1.85438093E+01 -2.58570803E+00  8.40281109E+00
  16   16   9      Ca   20  --   8.37453208E+01  2.84184458E+01 -1.66106898E-01  8.43312222E+00
  17   17   10     Sn   50  --   1.69060807E+02  5.43185732E+01 -8.87916731E-01  1.26610114E+01
  18   18   11     Sn   50  --   2.05685641E+02  4.69306358E+01  4.00718993E+00  1.26832013E+01
  19   19   12     Sn   50  --   1.91474510E+02  4.73616303E+01 -9.79108264E-01  1.27024884E+01
  20   20   13     Sn   50  --   2.00807673E+02  6.27468978E+01 -8.68596524E+00  1.29599026E+01
  21   21   14     Sn   50  --   1.89555225E+02  4.74609259E+01  9.03125800E+00  1.26993261E+01
  22   22   12     Sn   50  --   1.91474510E+02  4.73616303E+01 -9.79108264E-01  1.27024884E+01
  23   23   13     Sn   50  --   2.00807673E+02  6.27468978E+01 -8.68596524E+00  1.29599026E+01
  24   24   10     Sn   50  --   1.69060807E+02  5.43185732E+01 -8.87916733E-01  1.26610114E+01
  25   25   14     Sn   50  --   1.89555225E+02  4.74609259E+01  9.03125800E+00  1.26993261E+01
  26   26   11     Sn   50  --   2.05685641E+02  4.69306358E+01  4.00718993E+00  1.26832013E+01
  27   27   15     I    53  --   3.57427757E+02  5.17665887E+01  4.75985821E+00  7.63058123E+00
  28   28   15     I    53  --   3.57427757E+02  5.17665887E+01  4.75985821E+00  7.63058123E+00
  29   29   16     I    53  --   3.23379285E+02  5.14409904E+01 -5.83219174E+00  7.62356455E+00
  30   30   16     I    53  --   3.23379285E+02  5.14409904E+01 -5.83219175E+00  7.62356455E+00
------------------------------------------------------------------------------------------------
  Sum                            4.88307579E+03  9.30209554E+02 -1.92672545E-11  2.80000004E+02
```

critic2 took 8.1 s, reading the grids included, with 16 threads (Intel(R) Xeon(R) Processor).

The basins hold 280.000 of the cell's 280 valence electrons, and fill 723.60 of its 723.60 Å³. An atom's charge is the valence count that the calculation gives it, less the electrons N in its basin. Its radius is that of a sphere of the basin's volume.

| Site | Atoms | Fractional position | Valence | N | Charge (e) | Volume (Å³) | Radius (Å) |
| --- | --- | --- | --- | --- | --- | --- | --- |
| Ca1 | 2 | 0.101 0.571 0.358 | 10 | 8.403 | +1.597 | 12.60 | 1.44 |
| Ca2 | 1 | 0.500 0.500 0.500 | 10 | 8.430 | +1.570 | 12.58 | 1.44 |
| Ca3 | 1 | 0.000 0.500 0.000 | 10 | 8.433 | +1.567 | 12.41 | 1.44 |
| Sn1 | 2 | 0.758 0.644 0.214 | 14 | 12.661 | +1.339 | 25.05 | 1.82 |
| Sn2 | 2 | 0.996 0.810 0.568 | 14 | 12.683 | +1.317 | 30.48 | 1.94 |
| Sn3 | 2 | 0.675 0.275 0.252 | 14 | 12.703 | +1.297 | 28.37 | 1.89 |
| Sn4 | 2 | 0.543 0.229 0.880 | 14 | 12.960 | +1.040 | 29.76 | 1.92 |
| Sn5 | 2 | 0.710 0.654 0.809 | 14 | 12.699 | +1.301 | 28.09 | 1.89 |
| I1 | 2 | 0.855 0.129 0.931 | 7 | 7.631 | -0.631 | 52.97 | 2.33 |
| I2 | 2 | 0.464 0.169 0.583 | 7 | 7.624 | -0.624 | 47.92 | 2.25 |
| O1 | 2 | 0.855 0.475 0.175 | 6 | 7.383 | -1.383 | 15.17 | 1.54 |
| O2 | 2 | 0.132 0.659 0.585 | 6 | 7.363 | -1.363 | 15.29 | 1.54 |
| O3 | 2 | 0.222 0.384 0.375 | 6 | 7.386 | -1.386 | 15.44 | 1.54 |
| O4 | 2 | 0.939 0.717 0.376 | 6 | 7.336 | -1.336 | 17.44 | 1.61 |
| O5 | 2 | 0.564 0.444 0.295 | 6 | 7.369 | -1.369 | 14.79 | 1.52 |
| O6 | 2 | 0.738 0.445 0.851 | 6 | 7.369 | -1.369 | 15.93 | 1.56 |

For an error bar the charges were found again in r²SCAN with lighter settings: 500 eV, a 2×2×1 mesh, a grid of 100×120×128 points and no rVV10.

```
* Integrated atomic properties
# Integrable properties 1 to 4
# Id   cp   ncp   Name  Z   mult     Volume            Pop             Lap          electrons
  1    1    1      O    8   --   1.02444939E+02  9.32017617E+00  2.19990333E+00  7.38326416E+00
  2    2    2      O    8   --   1.03163842E+02  9.52285945E+00 -1.10347863E+00  7.36165972E+00
  3    3    3      O    8   --   1.04104324E+02  9.52954816E+00  1.02727178E+00  7.38699478E+00
  4    4    4      O    8   --   1.17803401E+02  9.47671458E+00 -1.34632369E+00  7.33537341E+00
  5    5    2      O    8   --   1.03163842E+02  9.52285945E+00 -1.10347863E+00  7.36165972E+00
  6    6    3      O    8   --   1.04104324E+02  9.52954816E+00  1.02727178E+00  7.38699478E+00
  7    7    4      O    8   --   1.17803401E+02  9.47671458E+00 -1.34632369E+00  7.33537341E+00
  8    8    5      O    8   --   9.96816573E+01  9.32870690E+00 -1.13547033E+00  7.36643328E+00
  9    9    6      O    8   --   1.07282736E+02  9.35821637E+00  2.57273248E+00  7.36790759E+00
  10   10   1      O    8   --   1.02444939E+02  9.32017617E+00  2.19990333E+00  7.38326416E+00
  11   11   5      O    8   --   9.96816573E+01  9.32870690E+00 -1.13547033E+00  7.36643328E+00
  12   12   6      O    8   --   1.07282736E+02  9.35821637E+00  2.57273248E+00  7.36790759E+00
  13   13   7      Ca   20  --   8.51392442E+01  1.79852701E+01 -5.57640637E-01  8.40292746E+00
  14   14   8      Ca   20  --   8.50851071E+01  3.61007636E+01 -2.14460900E+01  8.43068537E+00
  15   15   7      Ca   20  --   8.51392442E+01  1.79852701E+01 -5.57640637E-01  8.40292746E+00
  16   16   9      Ca   20  --   8.39041920E+01  3.61034054E+01 -1.94016718E+01  8.43327554E+00
  17   17   10     Sn   50  --   1.69195086E+02  4.62178939E+01  4.12346922E-01  1.26626779E+01
  18   18   11     Sn   50  --   2.05384524E+02  4.66302398E+01  2.97071626E-01  1.26800766E+01
  19   19   12     Sn   50  --   1.91431718E+02  4.66782552E+01 -1.78813083E-01  1.27058485E+01
  20   20   13     Sn   50  --   2.00291057E+02  4.65467718E+01 -3.57858496E-03  1.29488479E+01
  21   21   14     Sn   50  --   1.89673469E+02  4.63626374E+01 -1.68121162E+00  1.26992479E+01
  22   22   12     Sn   50  --   1.91431718E+02  4.66782552E+01 -1.78813083E-01  1.27058485E+01
  23   23   13     Sn   50  --   2.00291057E+02  4.65467718E+01 -3.57858494E-03  1.29488479E+01
  24   24   10     Sn   50  --   1.69195086E+02  4.62178939E+01  4.12346921E-01  1.26626779E+01
  25   25   14     Sn   50  --   1.89673469E+02  4.63626374E+01 -1.68121162E+00  1.26992479E+01
  26   26   11     Sn   50  --   2.05384524E+02  4.66302398E+01  2.97071626E-01  1.26800766E+01
  27   27   15     I    53  --   3.57549768E+02  5.14646646E+01  6.86168044E+00  7.63185842E+00
  28   28   15     I    53  --   3.57549768E+02  5.14646646E+01  6.86168044E+00  7.63185842E+00
  29   29   16     I    53  --   3.23897482E+02  5.08128685E+01  1.30593909E+01  7.63490320E+00
  30   30   16     I    53  --   3.23897482E+02  5.08128685E+01  1.30593909E+01  7.63490320E+00
------------------------------------------------------------------------------------------------
  Sum                            4.88307579E+03  8.90673815E+02 -2.53077559E-11  2.80000002E+02
```

critic2 took 5.1 s, reading the grids included, with 16 threads (Intel(R) Xeon(R) Processor @ 2.80GHz).

Then they were found with those settings in the hybrid HSE06.

```
       N       E                     dE             d eps       ncg     rms          rms(c)
DAV:   1    -0.216781278951E+03   -0.21678E+03   -0.90535E+00  2288   0.285E+01    0.168E+00
DAV:   2    -0.216925751101E+03   -0.14447E+00   -0.10010E+00  2464   0.756E+00    0.178E+00
DAV:   3    -0.216943985428E+03   -0.18234E-01   -0.10267E-01  2280   0.222E+00    0.153E+00
DAV:   4    -0.216950815633E+03   -0.68302E-02   -0.27299E-02  1796   0.153E+00    0.117E+00
DAV:   5    -0.216953422136E+03   -0.26065E-02   -0.61059E-03  1456   0.786E-01    0.881E-01
DAV:   6    -0.216954526874E+03   -0.11047E-02   -0.15881E-03   960   0.623E-01    0.668E-01
DAV:   7    -0.216955169276E+03   -0.64240E-03   -0.18075E-03   936   0.567E-01    0.499E-01
DAV:   8    -0.216955592913E+03   -0.42364E-03   -0.11330E-03   844   0.506E-01    0.374E-01
DAV:   9    -0.216955926460E+03   -0.33355E-03   -0.15345E-03   856   0.494E-01    0.277E-01
DAV:  10    -0.216956131317E+03   -0.20486E-03   -0.64832E-04   740   0.449E-01    0.206E-01
DAV:  11    -0.216956272822E+03   -0.14151E-03   -0.59255E-04   740   0.444E-01    0.152E-01
DAV:  12    -0.216956377758E+03   -0.10494E-03   -0.48027E-04   720   0.408E-01    0.112E-01
DAV:  13    -0.216956463336E+03   -0.85578E-04   -0.46062E-04   712   0.394E-01    0.820E-02
DAV:  14    -0.216956531249E+03   -0.67914E-04   -0.38758E-04   696   0.392E-01
   1 F= -.21695653E+03 E0= -.21695653E+03  d E =-.159916E-16
```

```
* Integrated atomic properties
# Integrable properties 1 to 4
# Id   cp   ncp   Name  Z   mult     Volume            Pop             Lap          electrons
  1    1    1      O    8   --   1.02769113E+02  9.33414191E+00  2.08725163E+00  7.39762459E+00
  2    2    2      O    8   --   1.03616392E+02  9.53835419E+00 -1.08733385E+00  7.37755508E+00
  3    3    3      O    8   --   1.04522828E+02  9.54403898E+00  1.13318123E+00  7.40195960E+00
  4    4    4      O    8   --   1.18017245E+02  9.48893511E+00 -1.35354661E+00  7.34783070E+00
  5    5    2      O    8   --   1.03616370E+02  9.53835510E+00 -1.08725887E+00  7.37755494E+00
  6    6    3      O    8   --   1.04522745E+02  9.54403825E+00  1.13313816E+00  7.40195706E+00
  7    7    4      O    8   --   1.18017218E+02  9.48893698E+00 -1.35361045E+00  7.34783421E+00
  8    8    5      O    8   --   1.00190114E+02  9.34552418E+00 -1.30234573E+00  7.38363180E+00
  9    9    6      O    8   --   1.07663389E+02  9.37354775E+00  2.60438847E+00  7.38390584E+00
  10   10   1      O    8   --   1.02769226E+02  9.33414049E+00  2.08729025E+00  7.39762525E+00
  11   11   5      O    8   --   1.00190232E+02  9.34552413E+00 -1.30243969E+00  7.38363300E+00
  12   12   6      O    8   --   1.07662991E+02  9.37353868E+00  2.60449055E+00  7.38389228E+00
  13   13   7      Ca   20  --   8.48168532E+01  1.79689291E+01 -4.79224036E-01  8.38675036E+00
  14   14   8      Ca   20  --   8.48612001E+01  3.60873717E+01 -2.19203327E+01  8.41609178E+00
  15   15   7      Ca   20  --   8.48168849E+01  1.79689280E+01 -4.79223493E-01  8.38675008E+00
  16   16   9      Ca   20  --   8.36383356E+01  3.60913334E+01 -1.85107711E+01  8.41993229E+00
  17   17   10     Sn   50  --   1.69006175E+02  4.62075051E+01  3.91201101E-01  1.26517780E+01
  18   18   11     Sn   50  --   2.04942471E+02  4.66159304E+01  2.24528061E-01  1.26652538E+01
  19   19   12     Sn   50  --   1.90970423E+02  4.66633816E+01 -1.33594552E-01  1.26903317E+01
  20   20   13     Sn   50  --   1.99025915E+02  4.65181699E+01  1.23761100E-01  1.29199637E+01
  21   21   14     Sn   50  --   1.88895383E+02  4.63448109E+01 -1.83918473E+00  1.26808379E+01
  22   22   12     Sn   50  --   1.90970052E+02  4.66632313E+01 -1.33527139E-01  1.26903227E+01
  23   23   13     Sn   50  --   1.99026559E+02  4.65184071E+01  1.23583770E-01  1.29199818E+01
  24   24   10     Sn   50  --   1.69006386E+02  4.62075595E+01  3.91192621E-01  1.26517830E+01
  25   25   14     Sn   50  --   1.88895498E+02  4.63448155E+01 -1.83914366E+00  1.26808390E+01
  26   26   11     Sn   50  --   2.04942255E+02  4.66158309E+01  2.24560486E-01  1.26652424E+01
  27   27   15     I    53  --   3.58328563E+02  5.14821032E+01  6.46433329E+00  7.64955792E+00
  28   28   15     I    53  --   3.58328655E+02  5.14821039E+01  6.46434324E+00  7.64955823E+00
  29   29   16     I    53  --   3.24523166E+02  5.08230671E+01  1.33821639E+01  7.64501224E+00
  30   30   16     I    53  --   3.24523158E+02  5.08230720E+01  1.33821287E+01  7.64501120E+00
------------------------------------------------------------------------------------------------
  Sum                            4.88307579E+03  8.90675626E+02 -5.65414382E-12  2.80000002E+02
```

The error bar is the root of the sum of the squares of the two changes in each element's mean. It covers the settings and the choice between these two functionals, and not the choice of how to divide space.

| Element | First run (e) | Lighter settings (e) | HSE06 (e) | ± |
| --- | --- | --- | --- | --- |
| Ca | +1.583 | +1.583 | +1.598 | 0.015 |
| Sn | +1.259 | +1.261 | +1.278 | 0.018 |
| I | -0.627 | -0.633 | -0.647 | 0.015 |
| O | -1.368 | -1.367 | -1.382 | 0.015 |

Hirshfeld's rule divides space otherwise. It shares the density at each point among the atoms in proportion to their free, neutral densities, and usually gives smaller charges. Here it was applied to the smooth valence density of the first run.

```
* Integrated atomic properties
# Integrable properties 1 to 4
# Id   cp   ncp   Name  Z   mult     Volume            Pop             Lap          electrons
  1    1    1      O    8   --   5.73510223E+01  8.36133680E+00 -2.58411512E+00  6.38065516E+00
  2    2    2      O    8   --   5.79075891E+01  8.40129263E+00 -2.60139750E+00  6.36582019E+00
  3    3    3      O    8   --   5.73925515E+01  8.35750747E+00 -2.60278379E+00  6.37720013E+00
  4    4    4      O    8   --   6.33434500E+01  8.34179668E+00 -2.44845611E+00  6.37729960E+00
  5    5    2      O    8   --   5.79075891E+01  8.40129263E+00 -2.60139750E+00  6.36582019E+00
  6    6    3      O    8   --   5.73925515E+01  8.35750747E+00 -2.60278379E+00  6.37720013E+00
  7    7    4      O    8   --   6.33434500E+01  8.34179668E+00 -2.44845611E+00  6.37729960E+00
  8    8    5      O    8   --   5.61073633E+01  8.36075696E+00 -2.65757502E+00  6.35082372E+00
  9    9    6      O    8   --   5.94229459E+01  8.33516840E+00 -2.57083106E+00  6.36956019E+00
  10   10   1      O    8   --   5.73510223E+01  8.36133680E+00 -2.58411512E+00  6.38065516E+00
  11   11   5      O    8   --   5.61073633E+01  8.36075696E+00 -2.65757502E+00  6.35082372E+00
  12   12   6      O    8   --   5.94229459E+01  8.33516840E+00 -2.57083106E+00  6.36956019E+00
  13   13   7      Ca   20  --   1.77819005E+02  1.98685125E+01  3.66813898E+00  9.70928306E+00
  14   14   8      Ca   20  --   1.78185186E+02  2.97438056E+01  3.26395173E+00  9.73125212E+00
  15   15   7      Ca   20  --   1.77819005E+02  1.98685125E+01  3.66813898E+00  9.70928306E+00
  16   16   9      Ca   20  --   1.80514416E+02  2.97806393E+01  3.18570438E+00  9.76881067E+00
  17   17   10     Sn   50  --   2.14299357E+02  5.52764350E+01  2.34885343E+00  1.36261563E+01
  18   18   11     Sn   50  --   2.52972350E+02  4.78799052E+01  2.32735985E+00  1.36411893E+01
  19   19   12     Sn   50  --   2.34529821E+02  4.82937549E+01  2.26399912E+00  1.36420301E+01
  20   20   13     Sn   50  --   2.51560155E+02  6.34615127E+01  1.24652073E+00  1.36674366E+01
  21   21   14     Sn   50  --   2.34968975E+02  4.83809744E+01  2.21485393E+00  1.36277138E+01
  22   22   12     Sn   50  --   2.34529821E+02  4.82937549E+01  2.26399912E+00  1.36420301E+01
  23   23   13     Sn   50  --   2.51560155E+02  6.34615127E+01  1.24652073E+00  1.36674366E+01
  24   24   10     Sn   50  --   2.14299357E+02  5.52764350E+01  2.34885343E+00  1.36261563E+01
  25   25   14     Sn   50  --   2.34968975E+02  4.83809744E+01  2.21485393E+00  1.36277138E+01
  26   26   11     Sn   50  --   2.52972350E+02  4.78799052E+01  2.32735985E+00  1.36411893E+01
  27   27   15     I    53  --   2.88196157E+02  5.12142206E+01 -8.58123751E-01  7.09753924E+00
  28   28   15     I    53  --   2.88196157E+02  5.12142206E+01 -8.58123751E-01  7.09753924E+00
  29   29   16     I    53  --   2.56317354E+02  5.08093803E+01 -9.71271744E-01  7.01726310E+00
  30   30   16     I    53  --   2.56317354E+02  5.08093803E+01 -9.71271744E-01  7.01726310E+00
------------------------------------------------------------------------------------------------
  Sum                            4.88307579E+03  9.30209554E+02  3.39384854E-10  2.80000004E+02
```

critic2 took 20.5 s, reading the grids included, with 16 threads (Intel(R) Xeon(R) Processor).

| Element | Valence | Mean N | Hirshfeld charge (e) | Bader charge (e) |
| --- | --- | --- | --- | --- |
| Ca | 10 | 9.730 | +0.270 | +1.583 |
| Sn | 14 | 13.641 | +0.359 | +1.259 |
| I | 7 | 7.057 | -0.057 | -0.627 |
| O | 6 | 6.370 | -0.370 | -1.368 |

The nominal charges are oxidation states that were assumed with the composition, and not calculated, so they need not be this structure's. Against them the mean Bader charges are Ca +1.58 for +2 (79%), Sn +1.26 for +2 (63%), I -0.63 for -1 (63%) and O -1.37 for -2 (68%).

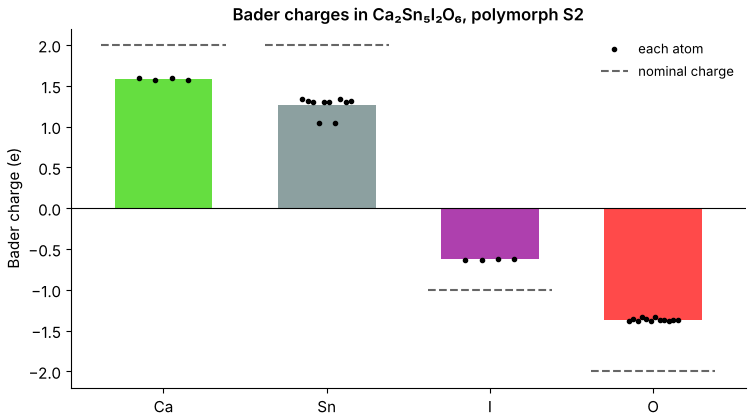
The Bader charge of each atom (dots) and each element's mean (bars), with the assumed nominal charges (dashed).

Neighbours are pairs with no third atom in the sphere that they span, and within 1.2 times either atom's nearest distance, with each distance scaled by the two covalent radii. A contact with under a fifth of the density of the densest one between the same elements is left out, as is one whose line dips twice. Along each pair's straight line the density of all electrons was interpolated, and its least value found. That lies close to the bond critical point of an unbent bond. It is low where closed shells touch, and higher where electrons are shared. Its place divides the distance into two radii.

| Pair | Distance (Å) | In the cell | Least density (e/Å³) | First radius (Å) | Second radius (Å) |
| --- | --- | --- | --- | --- | --- |
| Sn1–O4 | 1.996 | 2 | 0.767 | 1.02 | 0.98 |
| Sn2–O4 | 2.035 | 2 | 0.695 | 1.04 | 1.00 |
| Sn3–O2 | 2.060 | 2 | 0.679 | 1.05 | 1.01 |
| Sn4–O6 | 2.066 | 2 | 0.666 | 1.05 | 1.01 |
| Sn5–O3 | 2.087 | 2 | 0.638 | 1.06 | 1.02 |
| Sn1–O1 | 2.104 | 2 | 0.616 | 1.07 | 1.03 |
| Sn3–O1 | 2.114 | 2 | 0.600 | 1.08 | 1.04 |
| Sn5–O6 | 2.127 | 2 | 0.576 | 1.08 | 1.04 |
| Sn2–O3 | 2.135 | 2 | 0.566 | 1.09 | 1.05 |
| Sn2–O2 | 2.155 | 2 | 0.546 | 1.10 | 1.06 |
| Sn1–O5 | 2.188 | 2 | 0.506 | 1.12 | 1.07 |
| Sn5–O5 | 2.191 | 2 | 0.508 | 1.12 | 1.07 |
| Sn3–O5 | 2.194 | 2 | 0.503 | 1.12 | 1.08 |
| Ca3–O1 | 2.248 | 2 | 0.345 | 1.12 | 1.12 |
| Ca2–O3 | 2.296 | 2 | 0.309 | 1.15 | 1.15 |
| Ca1–O4 | 2.308 | 2 | 0.301 | 1.15 | 1.15 |
| Ca2–O5 | 2.321 | 2 | 0.289 | 1.16 | 1.16 |
| Ca1–O3 | 2.373 | 2 | 0.257 | 1.19 | 1.19 |
| Ca3–O6 | 2.373 | 2 | 0.257 | 1.19 | 1.19 |
| Ca1–O2 | 2.378 | 2 | 0.256 | 1.19 | 1.19 |
| Ca1–O2 | 2.382 | 2 | 0.245 | 1.19 | 1.19 |
| Ca1–O1 | 2.446 | 2 | 0.216 | 1.20 | 1.25 |
| Ca1–O6 | 2.688 | 2 | 0.122 | 1.32 | 1.37 |
| Sn4–I2 | 3.027 | 2 | 0.253 | 1.36 | 1.66 |
| Sn4–I1 | 3.119 | 2 | 0.224 | 1.43 | 1.68 |
| Sn1–Sn4 | 3.276 | 2 | 0.172 | 1.70 | 1.57 |
| Ca2–I2 | 3.176 | 2 | 0.125 | 1.37 | 1.81 |
| Ca3–I1 | 3.182 | 2 | 0.127 | 1.34 | 1.85 |
| Ca1–I2 | 3.381 | 2 | 0.081 | 1.42 | 1.96 |

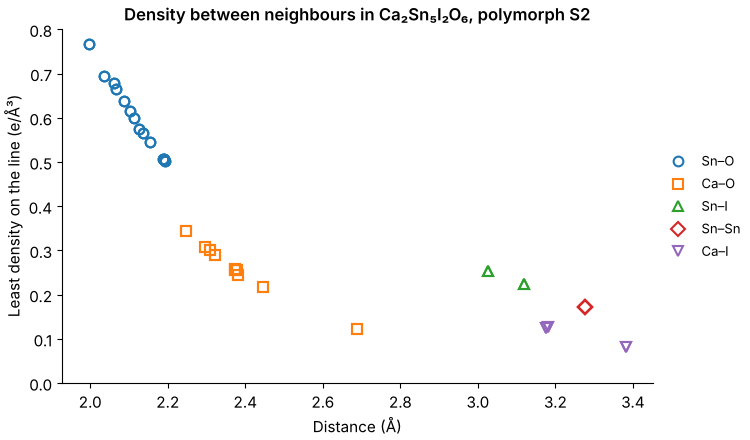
The least electron density on the straight line between each pair of neighbours, against their distance.

This is the density in e/Å³ along the densest contact of each pair of elements, against the share of the way from the first atom to the second.

| Share | Sn–O, 2.00 Å | Ca–O, 2.25 Å | Sn–I, 3.03 Å | Sn–Sn, 3.28 Å | Ca–I, 3.18 Å |
| --- | --- | --- | --- | --- | --- |
| 0.15 | 34.5 | 8.08 | 16.7 | 13.2 | 5.01 |
| 0.20 | 22.4 | 5.43 | 5.85 | 4.02 | 2.67 |
| 0.25 | 12.7 | 3.74 | 1.95 | 1.37 | 1.15 |
| 0.30 | 6.13 | 2.21 | 0.773 | 0.641 | 0.465 |
| 0.35 | 2.91 | 1.21 | 0.407 | 0.387 | 0.209 |
| 0.40 | 1.51 | 0.668 | 0.285 | 0.267 | 0.133 |
| 0.45 | 0.944 | 0.417 | 0.253 | 0.204 | 0.132 |
| 0.50 | 0.773 | 0.345 | 0.273 | 0.175 | 0.172 |
| 0.55 | 0.813 | 0.392 | 0.335 | 0.175 | 0.247 |
| 0.60 | 1.01 | 0.551 | 0.448 | 0.21 | 0.364 |
| 0.65 | 1.41 | 0.864 | 0.631 | 0.307 | 0.545 |
| 0.70 | 2.04 | 1.43 | 0.946 | 0.556 | 0.83 |
| 0.75 | 3.03 | 2.37 | 1.73 | 1.32 | 1.45 |
| 0.80 | 4.42 | 3.88 | 4.88 | 4.05 | 3.81 |
| 0.85 | 6.18 | 5.97 | 17.5 | 13.2 | 14.5 |

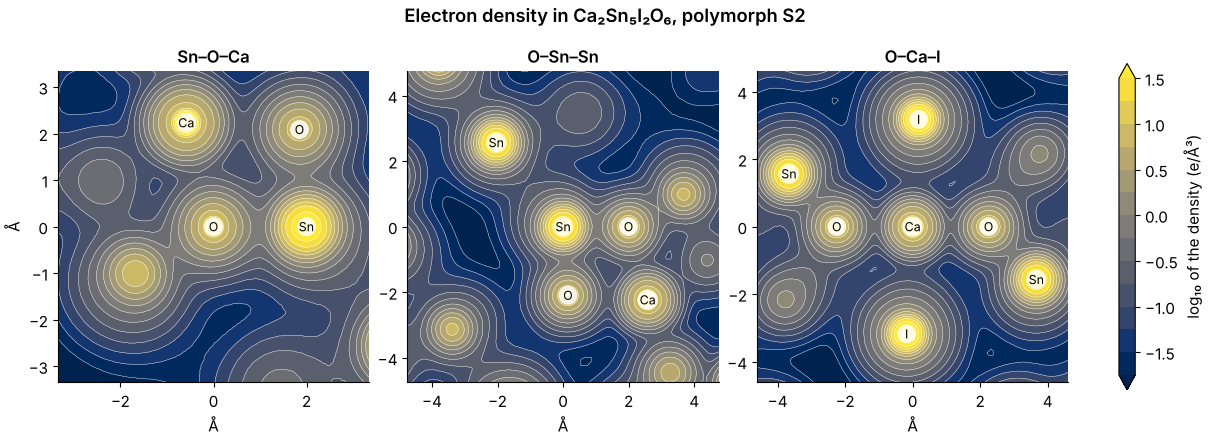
The density of all electrons in planes through Sn–O–Ca, O–Sn–Sn and O–Ca–I, with contours a quarter of a decade apart. Atoms within 0.35 Å of a plane are labelled.

The electron localisation function, ELF, is near 1 where electrons pair, 0.5 in a uniform gas, and near 0 between closed shells. It was found from the smooth valence orbitals on a grid of 50×56×64 points, so it is only qualitative near a nucleus, and means nothing inside the cores. These are its values along the same lines.

| Share | Sn–O | Ca–O | Sn–I | Sn–Sn | Ca–I |
| --- | --- | --- | --- | --- | --- |
| 0.25 | 0.03 | 0.86 | 0.23 | 0.40 | 0.81 |
| 0.30 | 0.09 | 0.85 | 0.29 | 0.48 | 0.53 |
| 0.35 | 0.16 | 0.73 | 0.26 | 0.55 | 0.14 |
| 0.40 | 0.23 | 0.41 | 0.26 | 0.65 | 0.05 |
| 0.45 | 0.26 | 0.13 | 0.38 | 0.62 | 0.17 |
| 0.50 | 0.30 | 0.08 | 0.55 | 0.48 | 0.51 |
| 0.55 | 0.42 | 0.23 | 0.71 | 0.39 | 0.78 |
| 0.60 | 0.61 | 0.54 | 0.81 | 0.33 | 0.85 |
| 0.65 | 0.76 | 0.78 | 0.84 | 0.31 | 0.87 |
| 0.70 | 0.81 | 0.86 | 0.85 | 0.35 | 0.87 |
| 0.75 | 0.79 | 0.86 | 0.82 | 0.31 | 0.86 |

| Pair | Mean ELF where the density is least |
| --- | --- |
| Sn–O | 0.27 |
| Ca–O | 0.07 |
| Sn–I | 0.38 |
| Sn–Sn | 0.43 |
| Ca–I | 0.06 |

Its maxima above 0.6 that lie over 0.45 Å from every nucleus mark bonding pairs, lone pairs, or the closed outer shell of an anion or a cation. One this close to a heavy atom can lie inside its core. In a void with almost no density the function is unreliable. Those over 0.5 Å beyond the nearest atom's covalent radius aren't listed. This is the highest beside each site.

| Nearest site | ELF | Fractional position | Distance (Å) | Next nearest | Its distance (Å) |
| --- | --- | --- | --- | --- | --- |
| Sn2 | 1.00 | 0.060 0.018 0.641 | 1.88 | O4 | 2.50 |
| I2 | 0.91 | 0.600 0.946 0.438 | 0.99 | I2 | 3.15 |
| I1 | 0.90 | 0.820 0.054 0.000 | 1.01 | Sn4 | 3.49 |
| Ca1 | 0.87 | 0.040 0.554 0.391 | 0.61 | O2 | 1.96 |
| O1 | 0.87 | 0.880 0.464 0.125 | 0.60 | Ca3 | 1.68 |
| Ca3 | 0.87 | 0.020 0.571 0.000 | 0.62 | O1 | 2.29 |
| Ca2 | 0.87 | 0.480 0.429 0.500 | 0.62 | O3 | 2.24 |
| O6 | 0.87 | 0.780 0.464 0.906 | 0.61 | Ca3 | 1.86 |
| O4 | 0.87 | 0.980 0.679 0.375 | 0.60 | Ca1 | 1.71 |
| O5 | 0.87 | 0.540 0.446 0.344 | 0.57 | Ca2 | 1.77 |
| O2 | 0.86 | 0.160 0.661 0.531 | 0.62 | Ca1 | 1.85 |
| O3 | 0.86 | 0.720 0.625 0.594 | 0.59 | Ca2 | 1.83 |
| Sn3 | 0.85 | 0.580 0.107 0.188 | 1.51 | Sn4 | 2.90 |
| Sn5 | 0.83 | 0.720 0.786 0.906 | 1.52 | I1 | 2.93 |
| Sn1 | 0.77 | 0.340 0.339 0.906 | 1.46 | Sn4 | 2.35 |
| Sn4 | 0.73 | 0.560 0.911 0.062 | 1.44 | I1 | 2.99 |

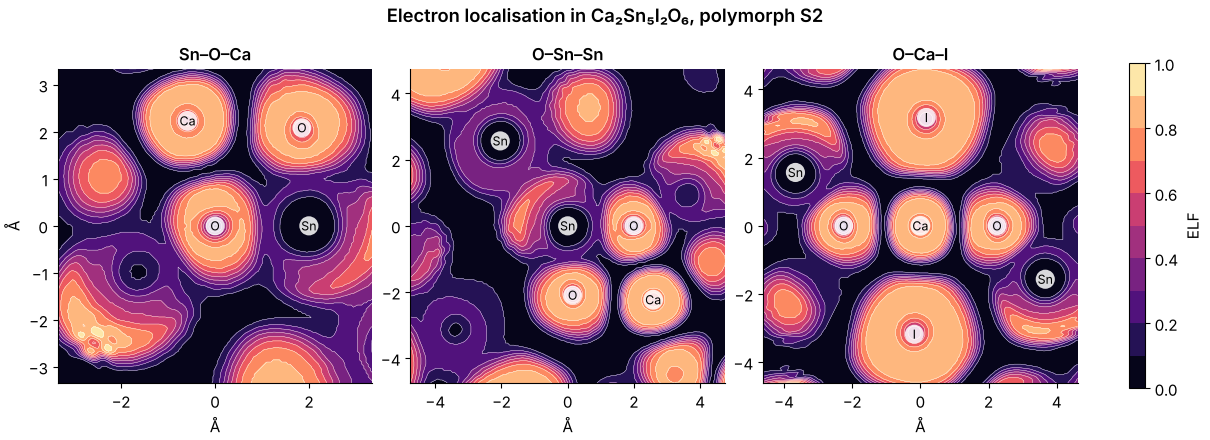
The electron localisation function of the valence electrons in planes through Sn–O–Ca, O–Sn–Sn and O–Ca–I. Atoms within 0.35 Å of a plane are labelled, and values inside their cores mean nothing. Any specks or ragged edges where the density is low are numerical noise.

VASP averages an electron's electrostatic energy in the smooth density over a small sphere round each nucleus. Between atoms of one element, a lower energy tends to bind the core electrons more tightly. It isn't a core level, which also feels exchange and correlation, and the true shape of the atom's own shells inside its sphere. So calculated core levels can split by more or less. These are VASP's values in eV, with the atoms in order of atomic number.

```
 average (electrostatic) potential at core
       1-120.4016       2-120.2307       3-120.3948       4-120.1350       5-120.2307
       6-120.3948       7-120.1350       8-120.8921       9-120.6825      10-120.4016
      11-120.8921      12-120.6825      13 -99.3187      14 -99.5775      15 -99.3187
      16 -99.4036      17 -82.3741      18 -81.9649      19 -82.2951      20 -83.0130
      21 -82.3671      22 -82.2951      23 -83.0130      24 -82.3741      25 -82.3671
      26 -81.9649      27 -97.1154      28 -97.1154      29 -97.5319      30 -97.5319
```

| Site | Energy at the core (eV) | Below the element's mean (eV) | Madelung potential of the Bader charges (V) | Of the nominal charges (V) |
| --- | --- | --- | --- | --- |
| Ca1 | -99.319 | -0.09 | -19.72 | -28.01 |
| Ca2 | -99.578 | +0.17 | -18.46 | -26.16 |
| Ca3 | -99.404 | 0.00 | -15.25 | -20.43 |
| Sn1 | -82.374 | -0.03 | -14.13 | -20.83 |
| Sn2 | -81.965 | -0.44 | -15.11 | -23.38 |
| Sn3 | -82.295 | -0.11 | -13.73 | -20.64 |
| Sn4 | -83.013 | +0.61 | -6.65 | -11.69 |
| Sn5 | -82.367 | -0.04 | -12.78 | -19.07 |
| I1 | -97.115 | -0.21 | +6.09 | +10.02 |
| I2 | -97.532 | +0.21 | +3.53 | +5.39 |
| O1 | -120.402 | -0.05 | +13.26 | +18.58 |
| O2 | -120.231 | -0.23 | +10.43 | +13.71 |
| O3 | -120.395 | -0.06 | +11.93 | +15.90 |
| O4 | -120.135 | -0.32 | +10.84 | +15.07 |
| O5 | -120.892 | +0.44 | +12.53 | +18.07 |
| O6 | -120.683 | +0.23 | +14.02 | +21.12 |

The Madelung potentials are Ewald sums over point charges at the other nuclei. A higher one binds electrons more tightly, but it leaves out the atom's own charge and the shapes of its neighbours, so it need not follow small shifts. Their energy, E = ½ Σ qV, is -8.14 eV per atom with the Bader charges and -17.14 with the nominal ones.

## Thermal expansion and heat capacity of polymorph S2

The phonons here are calculated in the learned interatomic potential that was used for the structure search.

A harmonic crystal doesn't expand. A real one does because its frequencies change with strain, so that straining it can lower the phonons' free energy at the cost of some elastic energy. Two routes are taken. The first expands to first order about the static structure, which gives every direction. The second finds the least of the free energy over several volumes, which also gives the bulk modulus against temperature, but it keeps the static shape of the cell at each volume. Neither includes the change of frequency that the phonons' own amplitudes bring.

### Polymorph S2

The structure (P-1, 30 atoms) was taken from DFT and relaxed again in the learned potential, since phonons need a structure at rest in the forces that are used. Its volume went from 24.120 to 23.896 Å³ per atom, a change of −0.9%, and the furthest that an atom moved within the cell was 0.045 Å. The conventional cell is then a = 8.314, b = 9.338 and c = 10.299 Å, with α = 92.9°, β = 96.3° and γ = 114.9°.

The force constants come from moving each of the 30 atoms of the primitive cell by ±0.02 Å along three axes, in a supercell of 1980 atoms whose shortest repeat is 38.6 Å. On a mesh of 10×8×6 wave vectors, which avoids Γ, the frequencies reach 21.93 THz and average 7.12 THz. As interpolated, the lowest is imaginary, at 0.30i THz, and the 0.01% of the modes that are imaginary or under 0.1 THz are left out of every sum.

The softest interpolated modes were calculated again in supercells that hold their wave vectors, which are given in the conventional cell's reciprocal axes.

| q | Atoms in the supercell | Lowest mode as interpolated (THz) | Calculated directly (THz) |
| --- | --- | --- | --- |
| (0, −1/5, 0) | 150 | 0.33i | 0.15 |

The mesh's modes are spread as follows, per atom of the crystal. Each mode is divided among the elements by their shares of its kinetic energy.

| Frequency (THz) | All | O | Ca | Sn | I |
| --- | --- | --- | --- | --- | --- |
| 0.00 to 0.73 | 0.0603 | 0.0043 | 0.0028 | 0.0343 | 0.0189 |
| 0.73 to 1.46 | 0.2215 | 0.0104 | 0.0071 | 0.0980 | 0.1061 |
| 1.46 to 2.19 | 0.2793 | 0.0154 | 0.0102 | 0.1225 | 0.1311 |
| 2.19 to 2.92 | 0.3072 | 0.0210 | 0.0139 | 0.1877 | 0.0846 |
| 2.92 to 3.66 | 0.2619 | 0.0219 | 0.0133 | 0.1890 | 0.0378 |
| 3.66 to 4.39 | 0.1893 | 0.0217 | 0.0260 | 0.1274 | 0.0142 |
| 4.39 to 5.12 | 0.0800 | 0.0095 | 0.0237 | 0.0457 | 0.0011 |
| 5.12 to 5.85 | 0.1828 | 0.0446 | 0.0713 | 0.0622 | 0.0047 |
| 5.85 to 6.58 | 0.1172 | 0.0373 | 0.0565 | 0.0227 | 0.0007 |
| 6.58 to 7.31 | 0.0647 | 0.0187 | 0.0351 | 0.0109 | 0.0002 |
| 7.31 to 8.04 | 0.0886 | 0.0283 | 0.0452 | 0.0150 | 0.0001 |
| 8.04 to 8.77 | 0.1133 | 0.0471 | 0.0482 | 0.0179 | 0.0001 |
| 8.77 to 9.50 | 0.0568 | 0.0347 | 0.0181 | 0.0040 | 0.0001 |
| 9.50 to 10.24 | 0.1099 | 0.0956 | 0.0062 | 0.0079 | 0.0001 |
| 10.24 to 10.97 | 0.0667 | 0.0588 | 0.0023 | 0.0056 | 0.0000 |
| 10.97 to 11.70 | 0.1612 | 0.1426 | 0.0088 | 0.0098 | 0.0001 |
| 11.70 to 12.43 | 0.0701 | 0.0625 | 0.0022 | 0.0055 | 0.0000 |
| 12.43 to 13.16 | 0.1003 | 0.0895 | 0.0030 | 0.0078 | 0.0000 |
| 13.16 to 13.89 | 0.0701 | 0.0640 | 0.0015 | 0.0046 | 0.0000 |
| 13.89 to 14.62 | 0.0624 | 0.0561 | 0.0007 | 0.0055 | 0.0000 |
| 14.62 to 15.35 | 0.0497 | 0.0467 | 0.0007 | 0.0023 | 0.0000 |
| 15.35 to 16.08 | 0.0517 | 0.0483 | 0.0010 | 0.0023 | 0.0000 |
| 16.08 to 16.82 | 0.0344 | 0.0324 | 0.0008 | 0.0013 | 0.0000 |
| 16.82 to 17.55 | 0.1140 | 0.1079 | 0.0010 | 0.0051 | 0.0000 |
| 17.55 to 18.28 | 0.0190 | 0.0177 | 0.0002 | 0.0011 | 0.0000 |
| 18.28 to 19.01 | 0.0003 | 0.0003 | 0.0000 | 0.0000 | 0.0000 |
| 21.20 to 21.93 | 0.0667 | 0.0628 | 0.0001 | 0.0037 | 0.0000 |

#### Heat capacity and entropy

With x = hν/kT, a mode adds k·x²eˣ/(eˣ − 1)² to the heat capacity, k[x/(eˣ − 1) − ln(1 − e⁻ˣ)] to the entropy, and hν/2 + kT ln(1 − e⁻ˣ) to the free energy. These are averaged over the mesh, and given per atom. The mean square frequency is 79.08 THz², which corresponds to a Debye temperature of (h/k)·√(5⟨ν²⟩/3) = 551 K.

| T (K) | Free energy (meV) | Energy (meV) | Entropy (k) | Cv (k) | Cv (J/(g K)) |
| --- | --- | --- | --- | --- | --- |
| 0 | 44.17 | 44.17 | 0.0000 | 0.0000 | 0.0000 |
| 30 | 43.90 | 44.69 | 0.3065 | 0.5228 | 0.0637 |
| 40 | 43.56 | 45.24 | 0.4868 | 0.7359 | 0.0897 |
| 50 | 43.06 | 45.95 | 0.6713 | 0.9204 | 0.1122 |
| 75 | 41.13 | 48.35 | 1.1175 | 1.2866 | 0.1568 |
| 100 | 38.27 | 51.44 | 1.5280 | 1.5704 | 0.1914 |
| 125 | 34.57 | 55.08 | 1.9042 | 1.8027 | 0.2197 |
| 150 | 30.09 | 59.17 | 2.2503 | 1.9943 | 0.2430 |
| 200 | 19.03 | 68.42 | 2.8659 | 2.2797 | 0.2778 |
| 250 | 5.51 | 78.68 | 3.3965 | 2.4703 | 0.3010 |
| 300 | −10.14 | 89.62 | 3.8590 | 2.5991 | 0.3167 |
| 350 | −27.66 | 101.02 | 4.2668 | 2.6884 | 0.3276 |
| 400 | −46.85 | 112.75 | 4.6301 | 2.7520 | 0.3353 |
| 450 | −67.51 | 124.71 | 4.9571 | 2.7985 | 0.3410 |
| 500 | −89.52 | 136.85 | 5.2538 | 2.8334 | 0.3453 |
| 600 | −137.10 | 161.49 | 5.7750 | 2.8810 | 0.3511 |
| 700 | −188.84 | 186.45 | 6.2215 | 2.9110 | 0.3547 |
| 800 | −244.16 | 211.63 | 6.6116 | 2.9310 | 0.3572 |
| 900 | −302.66 | 236.95 | 6.9577 | 2.9450 | 0.3589 |
| 1000 | −363.98 | 262.38 | 7.2685 | 2.9551 | 0.3601 |

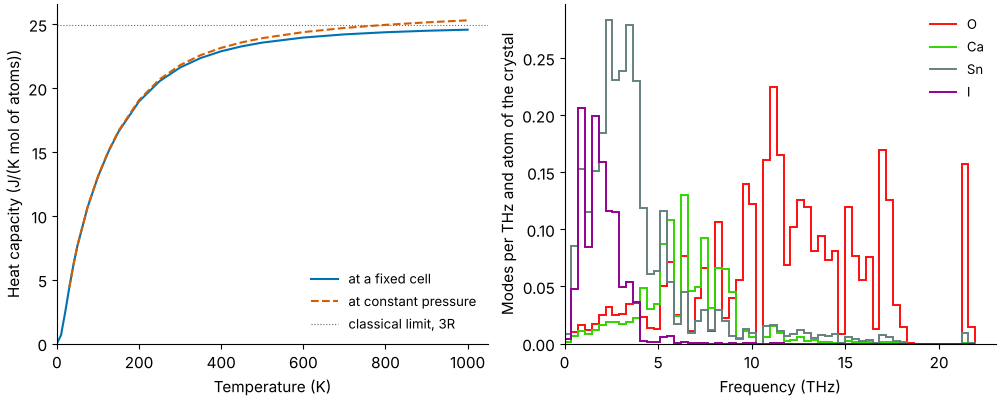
The lattice's heat capacity in S2 (left), and the density of the phonons from which it comes, divided among the elements by their shares of each mode's kinetic energy (right).

#### Stiffness

The cell was strained by ±0.6% in each of the six Voigt directions, with shears as engineering strains, and its atoms were relaxed each time. x, y and z are the Cartesian axes in which the conventional cell's unit vectors are a = (1.000, −0.001, 0.000), b = (−0.420, 0.908, −0.001), c = (−0.110, −0.105, 0.988). Stresses are in GPa, and positive in tension.

| Strain | xx | yy | zz | yz | xz | xy | Energy (meV/atom) | Largest shift (Å) |
| --- | --- | --- | --- | --- | --- | --- | --- | --- |
| +xx | 0.418 | 0.047 | 0.108 | −0.014 | 0.015 | 0.005 | 0.188 | 0.016 |
| −xx | −0.430 | −0.045 | −0.114 | 0.014 | −0.020 | −0.008 | 0.191 | 0.016 |
| +yy | 0.045 | 0.122 | 0.026 | 0.002 | −0.001 | 0.003 | 0.058 | 0.018 |
| −yy | −0.047 | −0.130 | −0.026 | −0.003 | 0.000 | −0.007 | 0.057 | 0.017 |
| +zz | 0.109 | 0.027 | 0.299 | −0.031 | −0.020 | −0.001 | 0.136 | 0.014 |
| −zz | −0.113 | −0.025 | −0.313 | 0.032 | 0.022 | 0.000 | 0.138 | 0.015 |
| +yz | −0.013 | 0.005 | −0.030 | 0.015 | 0.002 | −0.004 | 0.006 | 0.022 |
| −yz | 0.015 | −0.001 | 0.033 | −0.016 | −0.002 | 0.002 | 0.007 | 0.022 |
| +xz | 0.019 | 0.001 | −0.021 | 0.002 | 0.135 | −0.017 | 0.061 | 0.011 |
| −xz | −0.018 | 0.002 | 0.021 | −0.003 | −0.136 | 0.014 | 0.063 | 0.010 |
| +xy | 0.008 | 0.004 | 0.000 | −0.003 | −0.016 | 0.061 | 0.029 | 0.015 |
| −xy | −0.006 | −0.004 | 0.000 | 0.002 | 0.015 | −0.065 | 0.032 | 0.015 |

Each column of the stiffness is the difference between two such stresses over 0.012. So C₁₁ = (0.418 − (−0.430))/0.012 = 70.7 GPa. Making the matrix symmetric and giving it the relaxed structure's symmetry changes no entry by more than 0.1 GPa.

| C (GPa) | xx | yy | zz | yz | xz | xy |
| --- | --- | --- | --- | --- | --- | --- |
| xx | 70.7 | 7.7 | 18.5 | −2.4 | 3.0 | 1.1 |
| yy | 7.7 | 21.0 | 4.3 | 0.4 | −0.1 | 0.7 |
| zz | 18.5 | 4.3 | 51.0 | −5.2 | −3.5 | 0.0 |
| yz | −2.4 | 0.4 | −5.2 | 2.5 | 0.4 | −0.5 |
| xz | 3.0 | −0.1 | −3.5 | 0.4 | 22.6 | −2.6 |
| xy | 1.1 | 0.7 | 0.0 | −0.5 | −2.6 | 10.5 |

Its least eigenvalue is 1.9 GPa, so it resists every strain. Its inverse is the compliance S, and one over the sum of S's upper left nine entries is the static bulk modulus under even pressure, 15.5 GPa.

#### Grüneisen parameters

The force constants were calculated again in each of the twelve strained cells. A mode with eigenvector e and angular frequency ω then has γᵢ = −⟨e|∂D/∂εᵢ|e⟩/(2ω²) = −∂ln ω/∂εᵢ, where D is the dynamical matrix, and its volume parameter is the mean of γ along x, y and z. The optical modes at Γ are these. Modes within 0.005 THz share their mean. No separate long-range electric term is added to the phonons, so the splitting of longitudinal from transverse optical modes is missing at Γ and rough near it.

| Mode | THz | Mostly | γ xx | γ yy | γ zz | γ volume |
| --- | --- | --- | --- | --- | --- | --- |
| 4 | 0.78 | Sn 62% | 1.38 | 3.18 | −3.81 | 0.25 |
| 5 | 0.88 | Sn 54% | 0.69 | −0.03 | 1.88 | 0.85 |
| 6 | 0.98 | I 77% | 0.20 | 0.83 | 0.62 | 0.55 |
| 7 | 1.10 | I 88% | 1.49 | 0.50 | 1.68 | 1.22 |
| 8 | 1.33 | Sn 60% | 1.17 | 0.34 | 1.75 | 1.09 |
| 9 | 1.47 | I 68% | 0.26 | 0.57 | 0.65 | 0.49 |
| 10 | 1.60 | I 66% | 2.11 | 0.93 | 1.70 | 1.58 |
| 11 | 1.60 | I 78% | 1.89 | 1.20 | 0.70 | 1.26 |
| 12 | 1.69 | Sn 52% | 2.16 | 0.93 | 0.98 | 1.36 |
| 13 | 1.76 | Sn 71% | 1.56 | −0.19 | 0.90 | 0.76 |
| 14 | 1.89 | I 56% | 0.35 | 1.20 | 0.25 | 0.60 |
| 15 | 1.91 | Sn 46% | 0.58 | 1.01 | −0.22 | 0.46 |
| 16 | 1.96 | I 54% | 1.01 | 2.03 | 0.96 | 1.33 |
| 17 | 2.03 | Sn 74% | −0.56 | 0.15 | 0.12 | −0.10 |
| 18 | 2.31 | Sn 47% | 0.44 | 0.54 | 0.62 | 0.53 |
| 19 | 2.43 | Sn 73% | 0.25 | 0.66 | 0.81 | 0.57 |
| 20 | 2.46 | Sn 87% | 0.60 | 0.41 | 0.77 | 0.59 |
| 21 | 2.49 | Sn 66% | −0.32 | 0.20 | −0.04 | −0.05 |
| 22 | 2.58 | I 75% | 0.78 | 1.87 | 1.65 | 1.43 |
| 23 | 2.58 | Sn 59% | 0.07 | 0.13 | 0.54 | 0.24 |
| 24 | 2.70 | Sn 65% | 0.86 | 0.22 | 0.55 | 0.54 |
| 25 | 2.85 | Sn 70% | 0.38 | 0.11 | 0.66 | 0.38 |
| 26 | 2.88 | Sn 62% | 0.69 | 0.42 | 0.18 | 0.43 |
| 27 | 2.96 | Sn 52% | 0.25 | 0.58 | 0.70 | 0.51 |
| 28 | 3.03 | Sn 81% | 0.41 | 0.11 | 0.36 | 0.29 |
| 29 | 3.07 | Sn 76% | 0.63 | 0.49 | 0.26 | 0.46 |
| 30 | 3.29 | Sn 81% | 0.59 | 0.20 | 0.48 | 0.42 |
| 31 | 3.34 | Sn 86% | 0.21 | 1.18 | 0.61 | 0.67 |
| 32 | 3.47 | Sn 54% | 0.25 | −0.13 | 0.53 | 0.22 |
| 33 | 3.53 | Sn 81% | 0.54 | 0.39 | 0.41 | 0.45 |
| 34 | 3.62 | Sn 78% | 0.18 | 0.01 | 0.10 | 0.10 |
| 35 | 3.73 | Sn 65% | 0.70 | −0.19 | 0.81 | 0.44 |
| 36 | 3.75 | Sn 55% | 0.63 | 0.13 | 0.58 | 0.44 |
| 37 | 3.82 | Sn 77% | 0.78 | 0.01 | 0.59 | 0.46 |
| 38 | 4.12 | Sn 83% | 0.97 | 0.14 | 0.68 | 0.60 |
| 39 | 4.27 | Sn 53% | 0.75 | 0.08 | 0.71 | 0.52 |
| 40 | 4.55 | Sn 49% | 0.31 | 0.25 | 0.35 | 0.31 |
| 41 | 4.71 | Sn 71% | 0.99 | 0.12 | 0.26 | 0.46 |
| 42 | 5.07 | Sn 51% | 0.31 | 0.14 | 0.52 | 0.32 |
| 43 | 5.14 | Sn 74% | 0.48 | 0.06 | 0.34 | 0.29 |
| 44 | 5.15 | Sn 49% | −0.03 | 0.02 | 0.30 | 0.10 |
| 45 | 5.36 | Ca 69% | −0.03 | 0.75 | −0.43 | 0.09 |
| 46 | 5.54 | Ca 68% | 0.10 | 1.02 | 0.63 | 0.58 |
| 47 | 5.65 | O 64% | 0.22 | 0.02 | 0.30 | 0.18 |
| 48 | 5.81 | Ca 46% | 0.18 | 0.25 | 0.25 | 0.23 |
| 49 | 6.09 | Ca 41% | 0.75 | 0.00 | 1.37 | 0.71 |
| 50 | 6.49 | Ca 46% | 0.57 | 0.08 | 0.81 | 0.49 |
| 51 | 6.50 | Ca 70% | 1.56 | 0.19 | 1.81 | 1.19 |
| 52 | 6.85 | Ca 70% | 0.93 | 0.11 | 0.83 | 0.62 |
| 53 | 7.15 | Ca 42% | −0.37 | 0.11 | 0.10 | −0.06 |
| 54 | 7.49 | Ca 61% | 0.67 | 0.09 | 1.08 | 0.62 |
| 55 | 7.62 | O 46% | 0.87 | 0.16 | 0.95 | 0.66 |
| 56 | 8.16 | Ca 46% | 0.95 | 0.10 | 0.40 | 0.48 |
| 57 | 8.21 | Ca 53% | 0.62 | 0.13 | 1.18 | 0.64 |
| 58 | 8.33 | O 83% | 0.83 | 0.10 | 0.21 | 0.38 |
| 59 | 8.71 | Ca 60% | 1.31 | 0.04 | 0.31 | 0.55 |
| 60 | 8.98 | Ca 52% | 0.63 | 0.05 | 1.06 | 0.58 |
| 61 | 9.56 | O 71% | 0.86 | 0.35 | 0.44 | 0.55 |
| 62 | 9.61 | O 91% | 0.61 | 0.27 | 0.41 | 0.43 |
| 63 | 9.80 | O 91% | 1.61 | 0.10 | 0.44 | 0.72 |
| 64 | 9.84 | O 89% | 1.34 | 0.07 | 0.53 | 0.65 |
| 65 | 10.72 | O 87% | 1.12 | 0.05 | 0.46 | 0.54 |
| 66 | 10.83 | O 91% | 1.18 | 0.10 | 0.34 | 0.54 |
| 67 | 10.99 | O 87% | 1.09 | 0.14 | 0.09 | 0.44 |
| 68 | 11.00 | O 84% | 0.91 | 0.17 | 0.34 | 0.47 |
| 69 | 11.30 | O 94% | 0.87 | 0.19 | 0.60 | 0.56 |
| 70 | 11.48 | O 87% | 1.18 | 0.25 | 0.45 | 0.63 |
| 71 | 11.59 | O 90% | 0.92 | 0.21 | 0.35 | 0.50 |
| 72 | 11.89 | O 88% | 0.90 | 0.18 | 0.76 | 0.61 |
| 73 | 12.20 | O 94% | 0.84 | 0.19 | 0.51 | 0.51 |
| 74 | 12.40 | O 86% | 0.57 | 0.00 | 0.32 | 0.29 |
| 75 | 12.60 | O 86% | 0.85 | −0.01 | 0.28 | 0.37 |
| 76 | 13.15 | O 93% | 0.91 | 0.08 | 0.56 | 0.52 |
| 77 | 13.29 | O 89% | 1.11 | 0.11 | 0.78 | 0.67 |
| 78 | 13.66 | O 91% | 0.59 | 0.04 | 0.47 | 0.37 |
| 79 | 13.85 | O 92% | 0.50 | 0.04 | 0.47 | 0.34 |
| 80 | 14.50 | O 90% | 0.50 | −0.01 | 0.39 | 0.29 |
| 81 | 15.19 | O 92% | 1.20 | 0.12 | 1.39 | 0.90 |
| 82 | 15.24 | O 95% | 0.86 | 0.12 | 0.33 | 0.43 |
| 83 | 15.43 | O 93% | 0.80 | −0.11 | 0.37 | 0.35 |
| 84 | 16.09 | O 96% | 0.71 | 0.13 | 0.89 | 0.58 |
| 85 | 17.03 | O 95% | 0.72 | 0.05 | 0.48 | 0.42 |
| 86 | 17.15 | O 95% | 0.81 | 0.09 | 0.97 | 0.63 |
| 87 | 17.24 | O 96% | 0.79 | 0.06 | 0.45 | 0.43 |
| 88 | 17.37 | O 93% | 0.66 | −0.02 | 0.74 | 0.46 |
| 89 | 21.29 | O 94% | 0.41 | −0.14 | 0.44 | 0.24 |
| 90 | 21.46 | O 94% | 0.40 | −0.12 | 0.45 | 0.24 |

Over the whole mesh, with the branches numbered by frequency at each wave vector:

| Branch | Range (THz) | Mean γ | Its standard deviation | Heat capacity at 300 K (k) | Mostly |
| --- | --- | --- | --- | --- | --- |
| 1 | 0.30i to 0.79 | 2.25 | 1.89 | 0.987 | Sn 58% |
| 2 | 0.22 to 0.82 | 1.82 | 1.20 | 0.999 | Sn 51% |
| 3 | 0.33 to 0.91 | 1.34 | 0.98 | 0.999 | Sn 53% |
| 4 | 0.65 to 0.98 | 1.00 | 0.92 | 0.998 | I 55% |
| 5 | 0.88 to 1.04 | 0.86 | 0.39 | 0.998 | I 58% |
| 6 | 0.98 to 1.14 | 1.17 | 0.36 | 0.998 | I 56% |
| 7 | 1.05 to 1.24 | 1.24 | 0.40 | 0.997 | Sn 46% |
| 8 | 1.17 to 1.46 | 1.07 | 0.32 | 0.996 | Sn 58% |
| 9 | 1.35 to 1.59 | 1.15 | 0.27 | 0.995 | I 47% |
| 10 | 1.43 to 1.65 | 1.19 | 0.31 | 0.995 | I 51% |
| 11 | 1.59 to 1.74 | 1.18 | 0.36 | 0.994 | I 56% |
| 12 | 1.67 to 1.85 | 1.27 | 0.33 | 0.993 | I 52% |
| 13 | 1.74 to 1.90 | 1.04 | 0.32 | 0.993 | I 49% |
| 14 | 1.81 to 1.94 | 1.00 | 0.26 | 0.993 | I 50% |
| 15 | 1.89 to 2.02 | 0.83 | 0.33 | 0.992 | I 47% |
| 16 | 1.94 to 2.15 | 0.65 | 0.26 | 0.991 | Sn 50% |
| 17 | 2.03 to 2.23 | 0.49 | 0.28 | 0.990 | Sn 62% |
| 18 | 2.17 to 2.38 | 0.60 | 0.24 | 0.989 | Sn 57% |
| 19 | 2.24 to 2.43 | 0.66 | 0.21 | 0.988 | Sn 57% |
| 20 | 2.36 to 2.48 | 0.61 | 0.16 | 0.988 | Sn 70% |
| 21 | 2.40 to 2.54 | 0.59 | 0.18 | 0.987 | Sn 68% |
| 22 | 2.47 to 2.62 | 0.74 | 0.26 | 0.986 | Sn 60% |
| 23 | 2.55 to 2.65 | 0.75 | 0.26 | 0.986 | Sn 57% |
| 24 | 2.61 to 2.78 | 0.34 | 0.25 | 0.985 | Sn 58% |
| 25 | 2.70 to 2.87 | 0.44 | 0.16 | 0.984 | Sn 64% |
| 26 | 2.78 to 2.94 | 0.38 | 0.19 | 0.983 | Sn 59% |
| 27 | 2.88 to 3.06 | 0.32 | 0.17 | 0.982 | Sn 63% |
| 28 | 2.96 to 3.24 | 0.26 | 0.14 | 0.980 | Sn 71% |
| 29 | 3.04 to 3.30 | 0.40 | 0.14 | 0.979 | Sn 75% |
| 30 | 3.15 to 3.35 | 0.43 | 0.12 | 0.978 | Sn 78% |
| 31 | 3.26 to 3.46 | 0.42 | 0.10 | 0.976 | Sn 78% |
| 32 | 3.39 to 3.54 | 0.33 | 0.10 | 0.975 | Sn 75% |
| 33 | 3.50 to 3.61 | 0.34 | 0.10 | 0.974 | Sn 69% |
| 34 | 3.57 to 3.69 | 0.34 | 0.11 | 0.973 | Sn 67% |
| 35 | 3.64 to 3.77 | 0.37 | 0.12 | 0.971 | Sn 69% |
| 36 | 3.71 to 3.82 | 0.38 | 0.10 | 0.970 | Sn 66% |
| 37 | 3.78 to 3.95 | 0.39 | 0.10 | 0.969 | Sn 75% |
| 38 | 3.92 to 4.10 | 0.49 | 0.17 | 0.966 | Sn 79% |
| 39 | 4.07 to 4.37 | 0.45 | 0.06 | 0.963 | Sn 56% |
| 40 | 4.32 to 4.66 | 0.51 | 0.13 | 0.959 | Sn 54% |
| 41 | 4.62 to 4.80 | 0.31 | 0.08 | 0.954 | Sn 58% |
| 42 | 4.82 to 5.09 | 0.35 | 0.10 | 0.950 | Sn 57% |
| 43 | 5.13 to 5.34 | 0.28 | 0.14 | 0.944 | Sn 63% |
| 44 | 5.17 to 5.44 | 0.41 | 0.22 | 0.941 | Sn 40% |
| 45 | 5.37 to 5.52 | 0.27 | 0.17 | 0.939 | Ca 48% |
| 46 | 5.45 to 5.59 | 0.35 | 0.21 | 0.937 | Ca 51% |
| 47 | 5.61 to 5.80 | 0.15 | 0.08 | 0.933 | Ca 38% |
| 48 | 5.77 to 6.19 | 0.19 | 0.08 | 0.929 | Ca 41% |
| 49 | 6.10 to 6.35 | 0.59 | 0.22 | 0.921 | Ca 45% |
| 50 | 6.30 to 6.48 | 0.75 | 0.24 | 0.917 | Ca 48% |
| 51 | 6.45 to 6.57 | 0.64 | 0.14 | 0.914 | Ca 58% |
| 52 | 6.69 to 7.08 | 0.84 | 0.22 | 0.905 | Ca 68% |
| 53 | 7.05 to 7.35 | 0.27 | 0.19 | 0.898 | Ca 41% |
| 54 | 7.42 to 7.54 | 0.50 | 0.10 | 0.888 | Ca 48% |
| 55 | 7.51 to 7.62 | 0.56 | 0.07 | 0.886 | Ca 50% |
| 56 | 7.90 to 8.17 | 0.44 | 0.04 | 0.873 | Ca 53% |
| 57 | 8.17 to 8.36 | 0.43 | 0.08 | 0.866 | O 57% |
| 58 | 8.30 to 8.43 | 0.45 | 0.07 | 0.863 | O 55% |
| 59 | 8.67 to 8.73 | 0.54 | 0.02 | 0.853 | Ca 65% |
| 60 | 8.95 to 9.10 | 0.69 | 0.08 | 0.843 | Ca 49% |
| 61 | 9.29 to 9.60 | 0.50 | 0.08 | 0.830 | O 84% |
| 62 | 9.60 to 9.76 | 0.55 | 0.04 | 0.822 | O 85% |
| 63 | 9.78 to 10.13 | 0.59 | 0.06 | 0.813 | O 89% |
| 64 | 9.82 to 10.18 | 0.59 | 0.04 | 0.811 | O 89% |
| 65 | 10.70 to 10.79 | 0.60 | 0.04 | 0.787 | O 88% |
| 66 | 10.73 to 10.88 | 0.58 | 0.05 | 0.784 | O 89% |
| 67 | 10.98 to 11.08 | 0.45 | 0.02 | 0.777 | O 86% |
| 68 | 11.04 to 11.21 | 0.52 | 0.06 | 0.773 | O 88% |
| 69 | 11.15 to 11.45 | 0.54 | 0.05 | 0.767 | O 90% |
| 70 | 11.34 to 11.59 | 0.55 | 0.03 | 0.760 | O 89% |
| 71 | 11.54 to 11.76 | 0.49 | 0.03 | 0.754 | O 89% |
| 72 | 11.82 to 12.32 | 0.47 | 0.09 | 0.742 | O 87% |
| 73 | 12.19 to 12.53 | 0.53 | 0.10 | 0.730 | O 91% |
| 74 | 12.37 to 12.75 | 0.35 | 0.09 | 0.723 | O 87% |
| 75 | 12.55 to 13.04 | 0.44 | 0.10 | 0.714 | O 89% |
| 76 | 12.87 to 13.22 | 0.50 | 0.08 | 0.704 | O 92% |
| 77 | 13.19 to 13.79 | 0.66 | 0.08 | 0.692 | O 91% |
| 78 | 13.51 to 14.00 | 0.34 | 0.06 | 0.679 | O 91% |
| 79 | 13.78 to 14.36 | 0.29 | 0.05 | 0.668 | O 90% |
| 80 | 14.41 to 14.73 | 0.36 | 0.04 | 0.651 | O 90% |
| 81 | 14.94 to 15.37 | 0.54 | 0.11 | 0.627 | O 94% |
| 82 | 15.16 to 15.75 | 0.51 | 0.15 | 0.617 | O 94% |
| 83 | 15.39 to 16.16 | 0.66 | 0.16 | 0.602 | O 94% |
| 84 | 16.06 to 16.73 | 0.68 | 0.13 | 0.584 | O 94% |
| 85 | 16.86 to 17.15 | 0.46 | 0.11 | 0.560 | O 95% |
| 86 | 16.97 to 17.21 | 0.46 | 0.13 | 0.555 | O 95% |
| 87 | 17.18 to 17.57 | 0.51 | 0.08 | 0.547 | O 94% |
| 88 | 17.31 to 18.35 | 0.40 | 0.12 | 0.535 | O 93% |
| 89 | 21.27 to 21.51 | 0.25 | 0.00 | 0.409 | O 94% |
| 90 | 21.35 to 21.93 | 0.24 | 0.01 | 0.405 | O 94% |

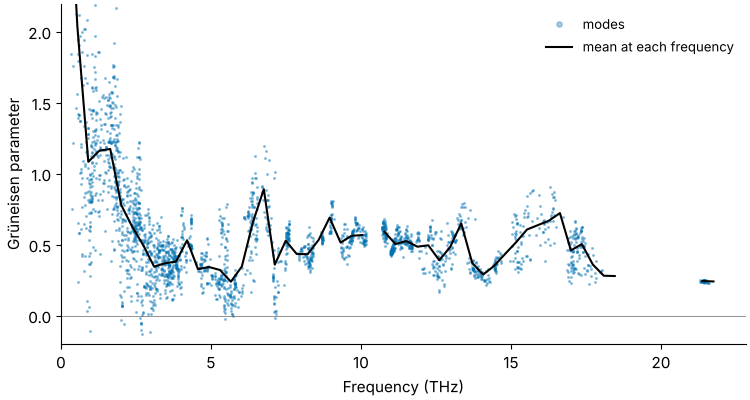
The volume Grüneisen parameters of 2,500 modes of S2 picked at random from the mesh, of which 21 lie outside the plot. A positive one softens as the crystal swells. Modes with a negative one hold 0.6% of the heat capacity at 300 K.

#### Expansion to first order

Warming at a fixed cell builds up a thermal pressure, positive in compression, whose slope with temperature is Σ c·γᵢ/V over the modes, where c is a mode's heat capacity. Letting the cell yield turns that into α = S·Σ c·γ/V. At 300 K, Cv = 2.5991 k per atom and V = 23.896 Å³ per atom, so Cv/V = 1.5017 MPa/K.

| Direction | γ, weighted by heat capacity | Thermal pressure's slope (MPa/K) | α (10⁻⁶/K) |
| --- | --- | --- | --- |
| xx | 0.765 | 1.149 | 10.18 |
| yy | 0.454 | 0.682 | 26.45 |
| zz | 0.630 | 0.946 | 12.86 |
| yz | −0.046 | −0.070 | 1.38 |
| xz | 0.042 | 0.063 | 2.05 |
| xy | −0.076 | −0.114 | −13.05 |

The first three add up to a volume coefficient of 49.5×10⁻⁶/K, and the shears are engineering strains. The tensor's principal values are 7.6, 13.1, 28.7×10⁻⁶/K. Zero-point motion alone swells the static cell by 0.57% in volume. The heat capacity at constant pressure adds T·V·α·C·α, which is 0.0225 k per atom at 300 K.

| T (K) | γ = αBV/Cv | α along a (10⁻⁶/K) | along b | along c | α volume | Volume over the static one (%) | Cp (J/(K mol of atoms)) |
| --- | --- | --- | --- | --- | --- | --- | --- |
| 30 | 1.044 | 1.97 | 17.76 | 2.96 | 20.40 | 0.598 | 4.351 |
| 40 | 0.916 | 2.57 | 20.56 | 4.02 | 25.20 | 0.621 | 6.125 |
| 50 | 0.835 | 3.07 | 22.46 | 4.90 | 28.70 | 0.648 | 7.663 |
| 75 | 0.718 | 4.13 | 25.12 | 6.65 | 34.49 | 0.728 | 10.719 |
| 100 | 0.652 | 5.18 | 26.44 | 7.96 | 38.27 | 0.819 | 13.093 |
| 125 | 0.610 | 6.19 | 27.20 | 8.99 | 41.06 | 0.918 | 15.041 |
| 150 | 0.580 | 7.11 | 27.68 | 9.83 | 43.22 | 1.024 | 16.651 |
| 200 | 0.543 | 8.54 | 28.20 | 11.06 | 46.27 | 1.248 | 19.062 |
| 250 | 0.522 | 9.52 | 28.43 | 11.89 | 48.21 | 1.485 | 20.686 |
| 300 | 0.510 | 10.18 | 28.55 | 12.46 | 49.49 | 1.729 | 21.797 |
| 350 | 0.501 | 10.65 | 28.62 | 12.86 | 50.36 | 1.979 | 22.580 |
| 400 | 0.496 | 10.97 | 28.65 | 13.14 | 50.97 | 2.232 | 23.149 |
| 450 | 0.492 | 11.21 | 28.68 | 13.35 | 51.41 | 2.488 | 23.576 |
| 500 | 0.489 | 11.39 | 28.69 | 13.50 | 51.74 | 2.746 | 23.905 |
| 600 | 0.485 | 11.63 | 28.70 | 13.72 | 52.19 | 3.266 | 24.380 |
| 700 | 0.482 | 11.79 | 28.71 | 13.85 | 52.47 | 3.790 | 24.706 |
| 800 | 0.481 | 11.89 | 28.72 | 13.94 | 52.66 | 4.315 | 24.950 |
| 900 | 0.480 | 11.96 | 28.72 | 14.01 | 52.79 | 4.843 | 25.142 |
| 1000 | 0.479 | 12.01 | 28.72 | 14.05 | 52.88 | 5.371 | 25.303 |

Under 30 K the mesh is too coarse for the few modes that count.

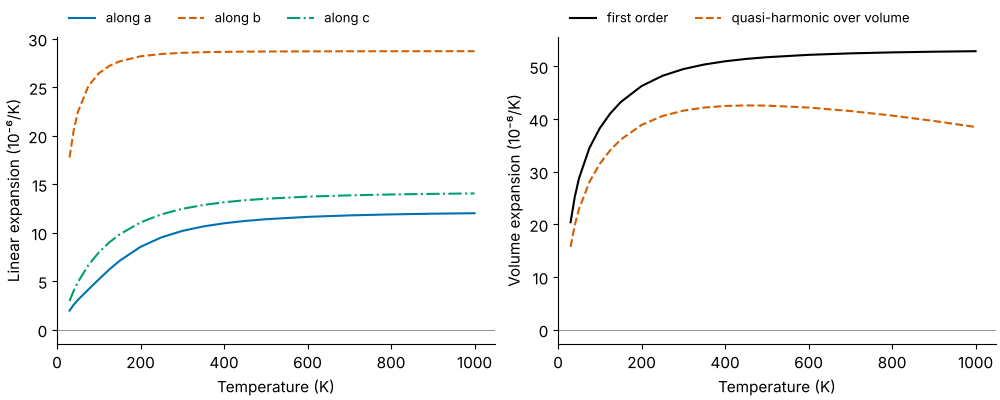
The coefficients of thermal expansion of S2, along the conventional cell's axes to first order (left) and of its volume (right). The quasi-harmonic curve ends where its least free energy leaves the volumes in the fit, or at 1,000 K.

#### The quasi-harmonic approximation over volume

At each of these volumes the cell's shape and the atoms were relaxed in the static potential, and the phonons were calculated again. Energies are in meV per atom, the static one being measured from the static minimum.

| Change (%) | Volume (Å³/atom) | Static energy | Static pressure (GPa) | Lowest mode (THz) | Mean (THz) | Phonons' free energy at 0 K | 300 K | 600 K | 900 K | In the fit |
| --- | --- | --- | --- | --- | --- | --- | --- | --- | --- | --- |
| −3.5 | 23.059 | 1.59 | 0.639 | 0.30i | 7.200 | 44.67 | −8.82 | −134.63 | −299.00 | yes |
| −2.0 | 23.418 | 0.49 | 0.343 | 0.30i | 7.164 | 44.44 | −9.39 | −135.69 | −300.57 | yes |
| −1.0 | 23.657 | 0.12 | 0.162 | 0.29i | 7.141 | 44.30 | −9.77 | −136.41 | −301.64 | yes |
| 0.0 | 23.896 | 0.00 | 0.000 | 0.30i | 7.120 | 44.17 | −10.14 | −137.10 | −302.66 | yes |
| 1.0 | 24.135 | 0.11 | −0.147 | 0.34i | 7.099 | 44.04 | −10.54 | −137.84 | −303.74 | yes |
| 2.0 | 24.374 | 0.43 | −0.273 | 0.32i | 7.084 | 43.95 | −10.76 | −138.25 | −304.36 | yes |
| 3.5 | 24.732 | 1.23 | −0.436 | 0.34i | 7.061 | 43.80 | −11.21 | −139.12 | −305.64 | yes |
| 5.0 | 25.091 | 2.35 | −0.566 | 0.36i | 7.041 | 43.68 | −11.63 | −139.91 | −306.82 | yes |
| 7.0 | 25.569 | 4.25 | −0.693 | 0.37i | 7.023 | 43.57 | −12.02 | −140.64 | −307.89 | yes |
| 9.5 | 26.166 | 7.00 | −0.769 | 0.39i | 7.008 | 43.48 | −12.48 | −141.51 | −309.16 | yes |

Modes that are imaginary or under 0.1 THz are left out of the sums, and take their entropy with them. So the fit uses the longest run of volumes round the static one in which a real lowest mode keeps a third of its frequency, the share that is left out changes by under 0.05%, the cell relaxed, and the results lie on smooth curves.

The static energy is fitted by a third-order Birch–Murnaghan curve, which gives the calculated pressures within 0.02 GPa, and the phonons' free energy by a parabola, which misses it at 300 K by at most 0.058 meV per atom. Their sum F is least at the equilibrium volume. There B = V·∂²F/∂V², α = (∂s/∂V)/B with s the entropy, and Cp = Cv + T·V·B·α².

| T (K) | Volume (Å³/atom) | B (GPa) | α volume (10⁻⁶/K) | The same to first order | Cp (J/(K mol of atoms)) |
| --- | --- | --- | --- | --- | --- |
| 0 | 24.0170 | 15.2 | 0.0 | 0.0 | 0.000 |
| 50 | 24.0310 | 15.1 | 22.9 | 28.7 | 7.674 |
| 75 | 24.0465 | 15.0 | 28.0 | 34.5 | 10.727 |
| 100 | 24.0644 | 14.9 | 31.5 | 38.3 | 13.097 |
| 125 | 24.0846 | 14.8 | 34.1 | 41.1 | 15.039 |
| 150 | 24.1056 | 14.8 | 36.1 | 43.2 | 16.643 |
| 200 | 24.1506 | 14.6 | 38.9 | 46.3 | 19.040 |
| 250 | 24.1988 | 14.5 | 40.6 | 48.2 | 20.645 |
| 300 | 24.2492 | 14.3 | 41.6 | 49.5 | 21.736 |
| 350 | 24.2997 | 14.2 | 42.2 | 50.4 | 22.497 |
| 400 | 24.3510 | 14.0 | 42.5 | 51.0 | 23.044 |
| 450 | 24.4030 | 13.9 | 42.6 | 51.4 | 23.448 |
| 500 | 24.4550 | 13.8 | 42.6 | 51.7 | 23.754 |
| 600 | 24.5591 | 13.6 | 42.2 | 52.2 | 24.178 |
| 700 | 24.6624 | 13.4 | 41.5 | 52.5 | 24.451 |
| 800 | 24.7634 | 13.3 | 40.7 | 52.7 | 24.638 |
| 900 | 24.8635 | 13.2 | 39.6 | 52.8 | 24.770 |
| 1000 | 24.9606 | 13.1 | 38.5 | 52.9 | 24.866 |

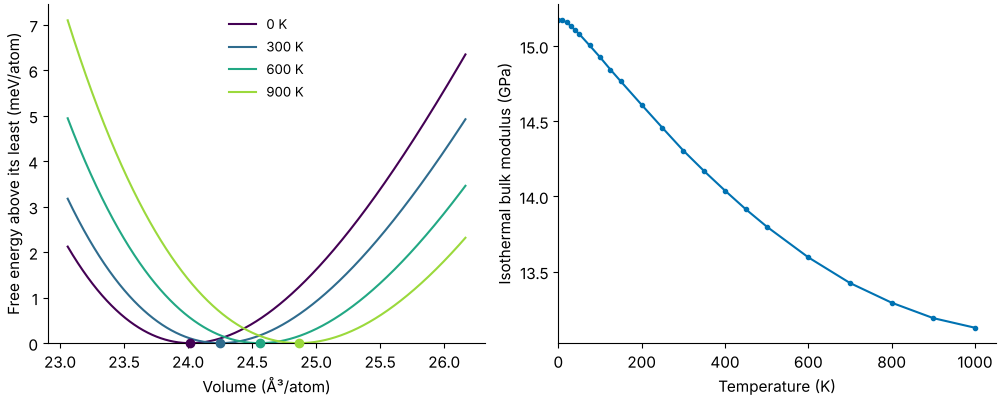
The fitted quasi-harmonic free energy of S2 against volume, each curve measured from its own lowest value, with a dot on each minimum that lies inside the range (left). The bulk modulus is the curvature at the minimum (right).

#### Error bars

The first-order calculation was repeated with a supercell of 780 atoms, a mesh of 6×6×6 and strains of ±1.0%. Its lowest mode is 0.18 THz. At 300 K the two runs give the following.

| Run | α along a (10⁻⁶/K) | along b | along c | α volume | γ = αBV/Cv | Static B (GPa) | Cp (J/(K mol of atoms)) | Entropy (J/(K mol of atoms)) |
| --- | --- | --- | --- | --- | --- | --- | --- | --- |
| Main | 10.18 | 28.55 | 12.46 | 49.49 | 0.51 | 15.46 | 21.80 | 32.09 |
| Repeated | 11.25 | 24.92 | 11.15 | 41.61 | 0.43 | 15.38 | 21.77 | 32.10 |

The fit over volume was repeated without an outer volume.

| Fit | B (GPa) | α volume (10⁻⁶/K) |
| --- | --- | --- |
| All volumes | 14.31 | 41.59 |
| Without the smallest | 14.48 | 41.46 |
| Without the largest | 14.37 | 41.35 |

| Value | Source | Arithmetic | Change |
| --- | --- | --- | --- |
| Volume expansion, first order (10⁻⁶/K) | supercell, mesh and strain | 41.61 − 49.49 | −7.88 |
| Volume expansion, first order (10⁻⁶/K) | the two theories | 41.59 − 49.49 | −7.90 |
| Volume expansion, quasi-harmonic over volume (10⁻⁶/K) | the two theories | 49.49 − 41.59 | 7.90 |
| Volume expansion, quasi-harmonic over volume (10⁻⁶/K) | the fit's range | 41.35 − 41.59 | −0.24 |
| Grüneisen parameter, αBV/Cv | supercell, mesh and strain | 0.43 − 0.51 | −0.08 |
| Grüneisen parameter, αBV/Cv | the two theories | −7.90 × 0.0103, which is BV/Cv in 10⁶ K | −0.08 |
| Cp (J/(K mol of atoms)) | supercell, mesh and strain | 21.77 − 21.80 | −0.03 |
| Cp (J/(K mol of atoms)) | the expansion's bar | 2 × 11.16/49.49 × 0.19, which is Cp − Cv | 0.09 |
| Vibrational entropy (J/(K mol of atoms)) | supercell, mesh and strain | 32.10 − 32.09 | 0.01 |
| Static bulk modulus (GPa) | supercell, mesh and strain | 15.38 − 15.46 | −0.08 |
| Bulk modulus, quasi-harmonic over volume (GPa) | the fit's range | 14.48 − 14.31 | 0.17 |

A value's bar is the root of the sum of the squares of its changes, and at least one in the last place that is printed.

### The polymorph's values

| At 300 K | Value | Error bar | The bar covers |
| --- | --- | --- | --- |
| Volume expansion, first order (10⁻⁶/K) | 49.5 | ±11.2 | supercell, mesh and strain; the two theories |
| Volume expansion, quasi-harmonic over volume (10⁻⁶/K) | 41.6 | ±7.9 | the two theories; the fit's range |
| Grüneisen parameter, αBV/Cv | 0.51 | ±0.11 | supercell, mesh and strain; the two theories |
| Cp (J/(K mol of atoms)) | 21.80 | ±0.09 | supercell, mesh and strain; the expansion's bar |
| Vibrational entropy (J/(K mol of atoms)) | 32.09 | ±0.01 | supercell, mesh and strain |
| Static bulk modulus (GPa) | 15.5 | ±0.1 | supercell, mesh and strain |
| Bulk modulus, quasi-harmonic over volume (GPa) | 14.3 | ±0.2 | the fit's range |
| Cp (J/(g K)) | 0.319 | ±0.001 | supercell, mesh and strain; the expansion's bar |
| Debye temperature of the hot limit, from the mean square frequency (K) | 551 | not calculated | nothing |

The linear expansion of S2 at 300 K, to first order and in 10⁻⁶/K, is:

| Run | Along a | Along b | Along c | Least principal value | Middle | Greatest |
| --- | --- | --- | --- | --- | --- | --- |
| Main | 10.2 | 28.6 | 12.5 | 7.6 | 13.1 | 28.7 |
| Repeated with other settings | 11.2 | 24.9 | 11.2 | 4.8 | 9.6 | 27.1 |

As a test, six supercells were drawn from the harmonic phonons' own distribution of displacements, with zero-point motion. This is the rms force that the harmonic constants miss in them, as a share of the whole, at the first of 100, 300 and 600 K where it passes 40%. The test's supercell is smaller than the phonons', and has harmonic constants of its own. A large share need not shift an element's mean frequency much.

| T (K) | All atoms of S2 | O | Ca | Sn | I |
| --- | --- | --- | --- | --- | --- |
| 600 | 35% | 35% | 38% | 33% | 42% |

No bar covers anharmonicity beyond the quasi-harmonic level or the functional's error. Over all directions, the two runs' linear expansions of S2 differ by up to 11.7 × 10⁻⁶/K, or 55% of the range of the main run's principal values, so the anisotropy isn't resolved. With the force constants interpolated between the supercell's own wave vectors, S2 has imaginary modes down to 0.33i THz, which are left out of any sum that meets them. At q = (0, −1/5, 0) in the conventional cell's reciprocal axes, interpolation gives 0.33i THz, and a supercell that holds that wave vector gives 0.15 THz. So that mode is an artefact of the interpolation. False softness tends to overstate the atoms' thermal motion, and makes other values that hang on the lowest modes less sure. For I in S2 42% of the rms force isn't harmonic at 600 K, so that element's motion is rough from there. No separate long-range electric term is added to the phonons, so the splitting of longitudinal from transverse optical modes is missing at Γ and rough near it. Values above room temperature assume that the phase survives.

## Thermal conductivity of the lattice of polymorph S2

The phonons here are calculated in the learned interatomic potential that was used for the structure search.

Phonons carry heat in two ways. Each mode travels as a particle until it is scattered, which gives κ = Σ c·v·v·τ/V from its heat capacity c, group velocity v and lifetime τ. Where branches lie closer together than their widths, heat also passes between them like a wave. That second part, the coherence, comes from the terms of the Green–Kubo formula that join two different branches at one wave vector, each weighted by a Lorentzian of their difference in frequency with the sum of their widths. It is negligible in simple crystals, but its share grows with temperature, and it can dominate in large or soft cells. Both need the modes' widths, and so the cubic part of the energy.

### Polymorph S2

The structure (30 atoms in the primitive cell) is at rest in the potential, and its harmonic constants come from a supercell of 1980 atoms.

#### How anharmonic it is

Six supercells were drawn at each temperature from the harmonic phonons' own distribution of displacements, with zero-point motion and without modes under 0.3 THz. The measure is the rms of the force that the harmonic constants miss, over the rms of the whole force. The test's supercell is smaller than the phonons', and has harmonic constants of its own. Perturbation theory is taken here to be rough where that passes 0.4.

| T (K) | All atoms | O | Ca | Sn | I |
| --- | --- | --- | --- | --- | --- |
| 100 | 0.201 | 0.186 | 0.188 | 0.223 | 0.202 |
| 300 | 0.267 | 0.256 | 0.291 | 0.269 | 0.307 |
| 600 | 0.348 | 0.347 | 0.378 | 0.330 | 0.421 |

#### Third-order force constants

Each atom of the primitive cell was moved by ±0.03 Å along each axis, together with each atom within 6.39 Å of it, in a supercell of 120 atoms. That took 49,032 supercells. From the force F on a third atom, Φ = −[F(+,+) − F(+,−) − F(−,+) + F(−,−)]/(4h²), where h is the step. The constants were kept for the 34,260 ordered sets of three atoms, the first in the primitive cell, that all lie within that range of one another. They should not depend on the order of the three, and averaging over the orders changed them by 1.61%. They should also sum to zero over any one atom, since moving the whole crystal costs nothing. The cut-off breaks that rule slightly, and restoring it changed them by 0.84%.

#### Widths

A mode decays into two others, or merges with one, at a rate given by the golden rule, and its width is that rate over 2π. The sum runs over a mesh of 180 wave vectors, of which 92 are distinct, with tetrahedra for the conservation of energy. Natural isotopes add a width that doesn't depend on temperature. Widths here are full widths in THz, and a lifetime is τ = 1/(2π × width). These are the optical modes at Γ. The rule fails for a mode that is wider than its frequency, and overstates the isotopes' width in a flat branch. No separate long-range electric term is added to the phonons, so the splitting of longitudinal from transverse optical modes is missing at Γ and rough near it.

| Mode | THz | Width at 100 K | 300 K | 600 K | From isotopes | Lifetime at 300 K (ps) |
| --- | --- | --- | --- | --- | --- | --- |
| 4 | 0.78 | 0.0075 | 0.0241 | 0.0486 | 0.0001 | 6.59 |
| 5 | 0.88 | 0.0085 | 0.0282 | 0.0572 | 0.0001 | 5.63 |
| 6 | 0.98 | 0.0087 | 0.0282 | 0.0569 | 0.0001 | 5.62 |
| 7 | 1.10 | 0.0095 | 0.0302 | 0.0609 | 0.0000 | 5.26 |
| 8 | 1.33 | 0.0217 | 0.0700 | 0.1414 | 0.0001 | 2.27 |
| 9 | 1.47 | 0.0087 | 0.0282 | 0.0572 | 0.0000 | 5.64 |
| 10 | 1.60 | 0.0173 | 0.0557 | 0.1127 | 0.0002 | 2.84 |
| 11 | 1.60 | 0.0173 | 0.0552 | 0.1113 | 0.0001 | 2.88 |
| 12 | 1.69 | 0.0153 | 0.0502 | 0.1019 | 0.0004 | 3.14 |
| 13 | 1.76 | 0.0232 | 0.0781 | 0.1593 | 0.0004 | 2.03 |
| 14 | 1.89 | 0.0329 | 0.1065 | 0.2150 | 0.0002 | 1.49 |
| 15 | 1.91 | 0.0289 | 0.0941 | 0.1905 | 0.0001 | 1.69 |
| 16 | 1.96 | 0.0199 | 0.0646 | 0.1308 | 0.0003 | 2.45 |
| 17 | 2.03 | 0.0225 | 0.0778 | 0.1590 | 0.0008 | 2.03 |
| 18 | 2.31 | 0.0308 | 0.0981 | 0.1979 | 0.0005 | 1.61 |
| 19 | 2.43 | 0.0154 | 0.0518 | 0.1056 | 0.0023 | 2.94 |
| 20 | 2.46 | 0.0180 | 0.0599 | 0.1221 | 0.0023 | 2.56 |
| 21 | 2.49 | 0.0205 | 0.0663 | 0.1343 | 0.0009 | 2.37 |
| 22 | 2.58 | 0.0311 | 0.0990 | 0.1999 | 0.0002 | 1.60 |
| 23 | 2.58 | 0.0178 | 0.0626 | 0.1287 | 0.0009 | 2.50 |
| 24 | 2.70 | 0.0219 | 0.0743 | 0.1516 | 0.0012 | 2.11 |
| 25 | 2.85 | 0.0114 | 0.0423 | 0.0878 | 0.0011 | 3.67 |
| 26 | 2.88 | 0.0199 | 0.0695 | 0.1440 | 0.0012 | 2.25 |
| 27 | 2.96 | 0.0298 | 0.0947 | 0.1921 | 0.0014 | 1.65 |
| 28 | 3.03 | 0.0244 | 0.0812 | 0.1666 | 0.0010 | 1.94 |
| 29 | 3.07 | 0.0199 | 0.0711 | 0.1462 | 0.0011 | 2.21 |
| 30 | 3.29 | 0.0176 | 0.0660 | 0.1383 | 0.0035 | 2.29 |
| 31 | 3.34 | 0.0248 | 0.0850 | 0.1751 | 0.0008 | 1.85 |
| 32 | 3.47 | 0.0304 | 0.0972 | 0.1963 | 0.0022 | 1.60 |
| 33 | 3.53 | 0.0175 | 0.0606 | 0.1251 | 0.0023 | 2.53 |
| 34 | 3.62 | 0.0496 | 0.1646 | 0.3351 | 0.0043 | 0.942 |
| 35 | 3.73 | 0.0470 | 0.1585 | 0.3236 | 0.0023 | 0.990 |
| 36 | 3.75 | 0.0241 | 0.0790 | 0.1609 | 0.0024 | 1.95 |
| 37 | 3.82 | 0.0351 | 0.1229 | 0.2523 | 0.0007 | 1.29 |
| 38 | 4.12 | 0.0317 | 0.1073 | 0.2212 | 0.0005 | 1.48 |
| 39 | 4.27 | 0.0596 | 0.1907 | 0.3871 | 0.0018 | 0.827 |
| 40 | 4.55 | 0.0394 | 0.1441 | 0.2985 | 0.0015 | 1.09 |
| 41 | 4.71 | 0.0328 | 0.1156 | 0.2388 | 0.0072 | 1.30 |
| 42 | 5.07 | 0.0385 | 0.1326 | 0.2723 | 0.0015 | 1.19 |
| 43 | 5.14 | 0.0216 | 0.0749 | 0.1545 | 0.0036 | 2.03 |
| 44 | 5.15 | 0.0247 | 0.0862 | 0.1774 | 0.0019 | 1.81 |
| 45 | 5.36 | 0.0558 | 0.1748 | 0.3538 | 0.0137 | 0.844 |
| 46 | 5.54 | 0.0835 | 0.2459 | 0.4932 | 0.0386 | 0.559 |
| 47 | 5.65 | 0.0458 | 0.1549 | 0.3184 | 0.0031 | 1.01 |
| 48 | 5.81 | 0.0672 | 0.2252 | 0.4626 | 0.0173 | 0.656 |
| 49 | 6.09 | 0.1155 | 0.3839 | 0.7878 | 0.0005 | 0.414 |
| 50 | 6.49 | 0.0676 | 0.2248 | 0.4595 | 0.0116 | 0.673 |
| 51 | 6.50 | 0.0703 | 0.2260 | 0.4619 | 0.0220 | 0.642 |
| 52 | 6.85 | 0.0623 | 0.2180 | 0.4484 | 0.0091 | 0.701 |
| 53 | 7.15 | 0.0811 | 0.2612 | 0.5318 | 0.0075 | 0.592 |
| 54 | 7.49 | 0.1014 | 0.3324 | 0.6784 | 0.0171 | 0.455 |
| 55 | 7.62 | 0.1176 | 0.3795 | 0.7735 | 0.0019 | 0.417 |
| 56 | 8.16 | 0.0856 | 0.2747 | 0.5616 | 0.0004 | 0.579 |
| 57 | 8.21 | 0.0905 | 0.2957 | 0.6031 | 0.0175 | 0.508 |
| 58 | 8.33 | 0.1201 | 0.3670 | 0.7442 | 0.0054 | 0.427 |
| 59 | 8.71 | 0.0802 | 0.2654 | 0.5449 | 0.2561 | 0.305 |
| 60 | 8.98 | 0.0699 | 0.2180 | 0.4442 | 0.0550 | 0.583 |
| 61 | 9.56 | 0.0936 | 0.2997 | 0.6147 | 0.0021 | 0.527 |
| 62 | 9.61 | 0.1346 | 0.3875 | 0.7780 | 0.0004 | 0.410 |
| 63 | 9.80 | 0.1193 | 0.4040 | 0.8268 | 0.0057 | 0.388 |
| 64 | 9.84 | 0.1162 | 0.3784 | 0.7719 | 0.0050 | 0.415 |
| 65 | 10.72 | 0.1211 | 0.3734 | 0.7713 | 0.0202 | 0.404 |
| 66 | 10.83 | 0.1050 | 0.3446 | 0.7075 | 0.0067 | 0.453 |
| 67 | 10.99 | 0.1318 | 0.3361 | 0.6647 | 0.0070 | 0.464 |
| 68 | 11.00 | 0.1273 | 0.3278 | 0.6474 | 0.0079 | 0.474 |
| 69 | 11.30 | 0.1020 | 0.2686 | 0.5337 | 0.0089 | 0.573 |
| 70 | 11.48 | 0.1608 | 0.4098 | 0.8077 | 0.0056 | 0.383 |
| 71 | 11.59 | 0.1245 | 0.3447 | 0.6900 | 0.0014 | 0.460 |
| 72 | 11.89 | 0.1070 | 0.3302 | 0.6702 | 0.0044 | 0.476 |
| 73 | 12.20 | 0.1555 | 0.3917 | 0.7708 | 0.0005 | 0.406 |
| 74 | 12.40 | 0.1193 | 0.3064 | 0.6056 | 0.0019 | 0.516 |
| 75 | 12.60 | 0.1363 | 0.3584 | 0.7112 | 0.0018 | 0.442 |
| 76 | 13.15 | 0.1432 | 0.3877 | 0.7780 | 0.0013 | 0.409 |
| 77 | 13.29 | 0.2118 | 0.5043 | 0.9841 | 0.0026 | 0.314 |
| 78 | 13.66 | 0.2407 | 0.5494 | 1.0641 | 0.0017 | 0.289 |
| 79 | 13.85 | 0.1574 | 0.4006 | 0.7925 | 0.0035 | 0.394 |
| 80 | 14.50 | 0.1840 | 0.4173 | 0.8041 | 0.0090 | 0.373 |
| 81 | 15.19 | 0.1819 | 0.4617 | 0.9118 | 0.0058 | 0.340 |
| 82 | 15.24 | 0.1372 | 0.3148 | 0.6110 | 0.0061 | 0.496 |
| 83 | 15.43 | 0.1320 | 0.3140 | 0.6106 | 0.0030 | 0.502 |
| 84 | 16.09 | 0.1612 | 0.3653 | 0.7026 | 0.0039 | 0.431 |
| 85 | 17.03 | 0.1638 | 0.3343 | 0.6307 | 0.0102 | 0.462 |
| 86 | 17.15 | 0.1978 | 0.3722 | 0.6913 | 0.0098 | 0.417 |
| 87 | 17.24 | 0.2014 | 0.3873 | 0.7215 | 0.0037 | 0.407 |
| 88 | 17.37 | 0.1851 | 0.3580 | 0.6679 | 0.0124 | 0.430 |
| 89 | 21.29 | 0.0947 | 0.1515 | 0.2684 | 0.0157 | 0.952 |
| 90 | 21.46 | 0.3167 | 0.4683 | 0.8132 | 0.0784 | 0.291 |

Over the whole mesh at 300 K, with the branches numbered by frequency and the means weighted by heat capacity:

| Branch | Mean THz | Heat capacity (kJ/(m³ K)) | Mean speed (km/s) | Mean width (THz) | Particle conductivity (mW/(m K)) |
| --- | --- | --- | --- | --- | --- |
| 1 | 0.57 | 18.7 | 0.844 | 0.0176 | 94.2 |
| 2 | 0.67 | 19.1 | 0.755 | 0.0191 | 99.4 |
| 3 | 0.80 | 19.1 | 0.687 | 0.0244 | 43.7 |
| 4 | 0.90 | 19.2 | 0.530 | 0.0271 | 26.8 |
| 5 | 0.98 | 19.2 | 0.316 | 0.0302 | 4.7 |
| 6 | 1.05 | 19.2 | 0.346 | 0.0316 | 5.9 |
| 7 | 1.14 | 19.2 | 0.490 | 0.0337 | 10.3 |
| 8 | 1.30 | 19.2 | 0.597 | 0.0437 | 12.5 |
| 9 | 1.47 | 19.2 | 0.505 | 0.0429 | 7.3 |
| 10 | 1.58 | 19.2 | 0.481 | 0.0480 | 6.7 |
| 11 | 1.67 | 19.1 | 0.314 | 0.0527 | 2.7 |
| 12 | 1.75 | 19.1 | 0.300 | 0.0624 | 2.0 |
| 13 | 1.82 | 19.1 | 0.324 | 0.0657 | 2.1 |
| 14 | 1.88 | 19.1 | 0.264 | 0.0731 | 1.2 |
| 15 | 1.96 | 19.1 | 0.299 | 0.0784 | 1.5 |
| 16 | 2.04 | 19.1 | 0.394 | 0.0845 | 2.3 |
| 17 | 2.15 | 19.1 | 0.410 | 0.0696 | 3.1 |
| 18 | 2.25 | 19.1 | 0.385 | 0.0645 | 3.0 |
| 19 | 2.33 | 19.0 | 0.325 | 0.0723 | 2.0 |
| 20 | 2.42 | 19.0 | 0.305 | 0.0643 | 2.1 |
| 21 | 2.47 | 19.0 | 0.267 | 0.0668 | 1.5 |
| 22 | 2.54 | 19.0 | 0.291 | 0.0731 | 1.7 |
| 23 | 2.61 | 19.0 | 0.235 | 0.0874 | 0.8 |
| 24 | 2.68 | 19.0 | 0.309 | 0.0836 | 1.6 |
| 25 | 2.78 | 18.9 | 0.241 | 0.0742 | 1.1 |
| 26 | 2.87 | 18.9 | 0.398 | 0.0853 | 2.9 |
| 27 | 2.96 | 18.9 | 0.394 | 0.0771 | 2.6 |
| 28 | 3.08 | 18.9 | 0.417 | 0.0790 | 2.7 |
| 29 | 3.17 | 18.9 | 0.553 | 0.0757 | 5.7 |
| 30 | 3.27 | 18.8 | 0.329 | 0.0826 | 1.8 |
| 31 | 3.36 | 18.8 | 0.402 | 0.0769 | 2.9 |
| 32 | 3.46 | 18.8 | 0.348 | 0.0744 | 2.4 |
| 33 | 3.55 | 18.7 | 0.276 | 0.0979 | 1.1 |
| 34 | 3.62 | 18.7 | 0.255 | 0.1089 | 0.8 |
| 35 | 3.70 | 18.7 | 0.250 | 0.1225 | 0.7 |
| 36 | 3.77 | 18.7 | 0.222 | 0.1152 | 0.5 |
| 37 | 3.86 | 18.7 | 0.308 | 0.1268 | 1.0 |
| 38 | 4.02 | 18.6 | 0.327 | 0.0935 | 1.5 |
| 39 | 4.23 | 18.5 | 0.397 | 0.1743 | 1.8 |
| 40 | 4.42 | 18.5 | 0.609 | 0.2084 | 7.2 |
| 41 | 4.71 | 18.4 | 0.310 | 0.1293 | 0.9 |
| 42 | 4.93 | 18.3 | 0.482 | 0.1280 | 2.3 |
| 43 | 5.23 | 18.2 | 0.342 | 0.1026 | 1.6 |
| 44 | 5.34 | 18.1 | 0.579 | 0.1660 | 2.8 |
| 45 | 5.45 | 18.1 | 0.270 | 0.1836 | 0.6 |
| 46 | 5.54 | 18.0 | 0.226 | 0.2157 | 0.3 |
| 47 | 5.71 | 18.0 | 0.295 | 0.1707 | 0.6 |
| 48 | 5.90 | 17.9 | 0.548 | 0.1971 | 2.9 |
| 49 | 6.25 | 17.7 | 0.441 | 0.3547 | 0.8 |
| 50 | 6.39 | 17.7 | 0.383 | 0.3373 | 0.6 |
| 51 | 6.51 | 17.6 | 0.341 | 0.2773 | 0.5 |
| 52 | 6.87 | 17.4 | 0.613 | 0.2372 | 1.7 |
| 53 | 7.16 | 17.3 | 0.525 | 0.3041 | 1.2 |
| 54 | 7.50 | 17.1 | 0.184 | 0.3799 | 0.1 |
| 55 | 7.57 | 17.1 | 0.218 | 0.3506 | 0.2 |
| 56 | 8.03 | 16.8 | 0.514 | 0.2612 | 1.1 |
| 57 | 8.26 | 16.7 | 0.345 | 0.3426 | 0.4 |
| 58 | 8.38 | 16.6 | 0.204 | 0.3509 | 0.1 |
| 59 | 8.71 | 16.4 | 0.073 | 0.4436 | 0.0 |
| 60 | 9.01 | 16.2 | 0.201 | 0.3133 | 0.1 |
| 61 | 9.44 | 16.0 | 0.480 | 0.3227 | 0.7 |
| 62 | 9.69 | 15.8 | 0.286 | 0.3422 | 0.2 |
| 63 | 9.95 | 15.7 | 0.534 | 0.3728 | 0.9 |
| 64 | 10.02 | 15.6 | 0.534 | 0.3625 | 0.9 |
| 65 | 10.73 | 15.2 | 0.173 | 0.3985 | 0.1 |
| 66 | 10.81 | 15.1 | 0.222 | 0.3677 | 0.1 |
| 67 | 11.02 | 15.0 | 0.169 | 0.3478 | 0.1 |
| 68 | 11.12 | 14.9 | 0.369 | 0.3138 | 0.5 |
| 69 | 11.29 | 14.8 | 0.451 | 0.3239 | 0.6 |
| 70 | 11.49 | 14.6 | 0.336 | 0.3210 | 0.4 |
| 71 | 11.66 | 14.5 | 0.274 | 0.3788 | 0.3 |
| 72 | 12.00 | 14.3 | 0.789 | 0.3457 | 2.2 |
| 73 | 12.35 | 14.1 | 0.641 | 0.3908 | 1.0 |
| 74 | 12.53 | 13.9 | 0.609 | 0.3260 | 1.1 |
| 75 | 12.79 | 13.7 | 0.836 | 0.3663 | 2.1 |
| 76 | 13.05 | 13.6 | 0.582 | 0.3605 | 1.0 |
| 77 | 13.39 | 13.3 | 0.904 | 0.4921 | 1.5 |
| 78 | 13.74 | 13.1 | 0.663 | 0.3950 | 1.0 |
| 79 | 14.03 | 12.9 | 0.780 | 0.4787 | 1.1 |
| 80 | 14.50 | 12.5 | 0.396 | 0.3977 | 0.5 |
| 81 | 15.15 | 12.1 | 0.578 | 0.3946 | 0.7 |
| 82 | 15.40 | 11.9 | 1.010 | 0.3721 | 2.2 |
| 83 | 15.82 | 11.6 | 1.508 | 0.3701 | 5.3 |
| 84 | 16.31 | 11.2 | 0.931 | 0.4040 | 2.0 |
| 85 | 16.97 | 10.8 | 0.525 | 0.3390 | 0.6 |
| 86 | 17.10 | 10.7 | 0.502 | 0.3733 | 0.5 |
| 87 | 17.33 | 10.5 | 0.559 | 0.3469 | 0.7 |
| 88 | 17.66 | 10.3 | 1.463 | 0.4040 | 3.8 |
| 89 | 21.36 | 7.9 | 0.384 | 0.2581 | 0.4 |
| 90 | 21.50 | 7.8 | 0.612 | 0.2972 | 1.0 |

The heat capacity comes to 1.50 MJ/(m³ K), and the last column to 0.428 W/(m K). The mean mode moves at 0.43 km/s and has a width of 0.19 THz, against a mean spacing between branches of 21.93/90 = 0.24 THz. Weighted by the particle conductivity, the median speed is 1.33 km/s, the median lifetime 8.8 ps and the median mean free path 9.9 nm.

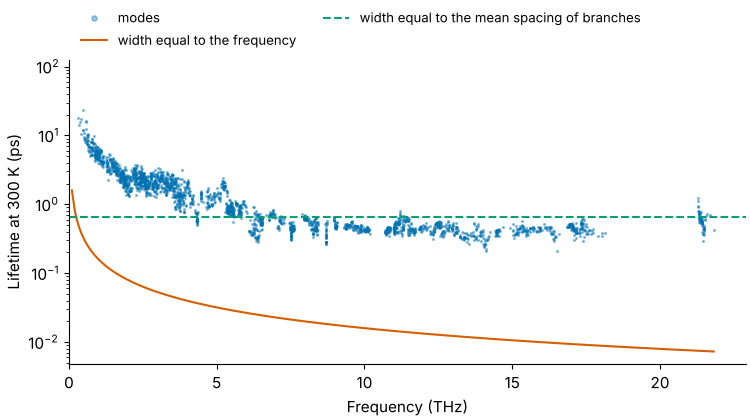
The lifetimes at 300 K of 2,500 modes of S2, picked at random from the mesh's distinct wave vectors. Modes below the dashed line overlap their neighbours, as do some above it where branches crowd. Below the solid line a mode would hardly oscillate, and none of those drawn lies there.

#### The conductivity

Conductivities are in W/(m K). x, y and z are the Cartesian axes in which the conventional cell's unit vectors are a = (1.000, −0.001, 0.000), b = (−0.420, 0.908, −0.001), c = (−0.110, −0.105, 0.988).

| T (K) | xx | yy | zz | yz | xz | xy | Mean as particles | Mean between branches | Mean in total | Width ÷ frequency, capped at 100%, mean by heat capacity |
| --- | --- | --- | --- | --- | --- | --- | --- | --- | --- | --- |
| 50 | 4.130 | 1.178 | 2.255 | −0.117 | 0.360 | −0.133 | 2.496 | 0.025 | 2.521 | 0.4% |
| 100 | 2.132 | 0.574 | 1.142 | −0.064 | 0.164 | −0.061 | 1.217 | 0.065 | 1.283 | 0.9% |
| 150 | 1.529 | 0.410 | 0.829 | −0.051 | 0.109 | −0.039 | 0.820 | 0.103 | 0.923 | 1.5% |
| 200 | 1.246 | 0.340 | 0.690 | −0.046 | 0.082 | −0.029 | 0.625 | 0.134 | 0.759 | 2.0% |
| 300 | 0.973 | 0.280 | 0.565 | −0.042 | 0.059 | −0.020 | 0.428 | 0.178 | 0.606 | 3.1% |
| 400 | 0.837 | 0.254 | 0.507 | −0.040 | 0.048 | −0.016 | 0.326 | 0.206 | 0.533 | 4.1% |
| 500 | 0.755 | 0.242 | 0.474 | −0.038 | 0.043 | −0.015 | 0.264 | 0.227 | 0.490 | 5.2% |
| 600 | 0.700 | 0.236 | 0.453 | −0.037 | 0.039 | −0.014 | 0.221 | 0.242 | 0.463 | 6.2% |
| 750 | 0.644 | 0.233 | 0.435 | −0.036 | 0.036 | −0.013 | 0.178 | 0.260 | 0.437 | 7.7% |
| 900 | 0.607 | 0.235 | 0.424 | −0.035 | 0.033 | −0.012 | 0.149 | 0.273 | 0.422 | 9.3% |

At 300 K the principal values are 0.274, 0.562 and 0.983, and the terms between branches give 29% of the mean. From 300 to 600 K the mean goes as T to the power −0.39, where particles with a classical heat capacity would give −1. The value at 50 K hangs on few modes, and is the least sure.

With the heat capacity C, the mean conductivity gives the diffusivity κ/C, which sets how fast a change of temperature spreads, and the effusivity √(κC), which sets how much heat a surface takes up.

| T (K) | κ (W/(m K)) | C (MJ/(m³ K)) | Diffusivity (mm²/s) | Effusivity (W √s/(m² K)) |
| --- | --- | --- | --- | --- |
| 100 | 1.28 | 0.907 | 1.41 | 1080 |
| 300 | 0.606 | 1.50 | 0.404 | 950 |
| 600 | 0.463 | 1.66 | 0.278 | 880 |

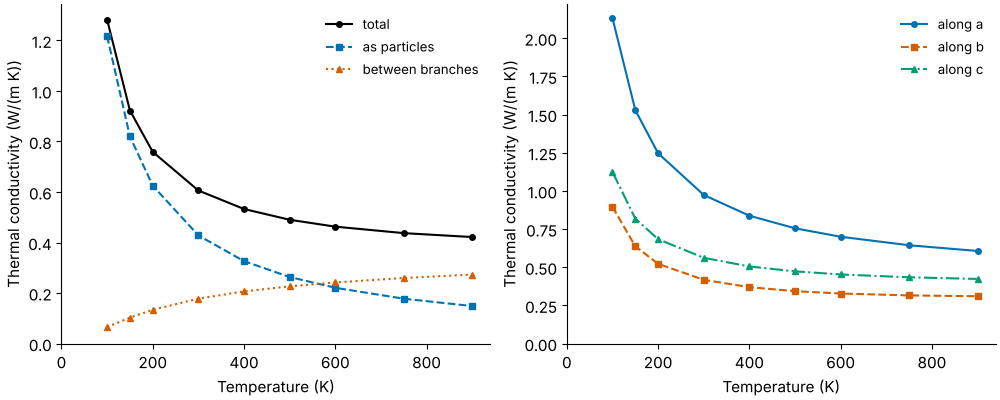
The lattice's thermal conductivity of S2, from the first run (on a mesh, with Lorentzian lines), as the mean over directions with its two parts (left), and in total along the conventional cell's axes (right).

#### Which phonons carry it

| Frequency (THz) | Particle conductivity at 300 K (mW/(m K)) |
| --- | --- |
| 0.00 to 1.10 | 276.0 |
| 1.10 to 2.19 | 50.3 |
| 2.19 to 3.29 | 29.4 |
| 3.29 to 4.39 | 13.0 |
| 4.39 to 5.49 | 15.3 |
| 5.49 to 6.58 | 5.7 |
| 6.58 to 7.68 | 3.2 |
| 7.68 to 8.78 | 1.7 |
| 8.78 to 9.87 | 1.3 |
| 9.87 to 10.97 | 1.8 |
| 10.97 to 12.07 | 3.0 |
| 12.07 to 13.17 | 6.2 |
| 13.17 to 14.26 | 3.7 |
| 14.26 to 15.36 | 2.0 |
| 15.36 to 16.46 | 8.4 |
| 16.46 to 17.55 | 2.8 |
| 17.55 to 18.65 | 3.1 |
| 18.65 to 19.75 | 0.0 |
| 19.75 to 20.85 | 0.0 |
| 20.85 to 21.94 | 1.4 |

| Mean free path up to (nm) | Share of the particle conductivity |
| --- | --- |
| 0.12 | 0.2% |
| 0.24 | 1.3% |
| 0.48 | 6.1% |
| 0.96 | 14.6% |
| 1.9 | 25.3% |
| 3.9 | 36.2% |
| 7.7 | 46.5% |
| 15 | 56.2% |
| 31 | 70.5% |
| 62 | 87.8% |

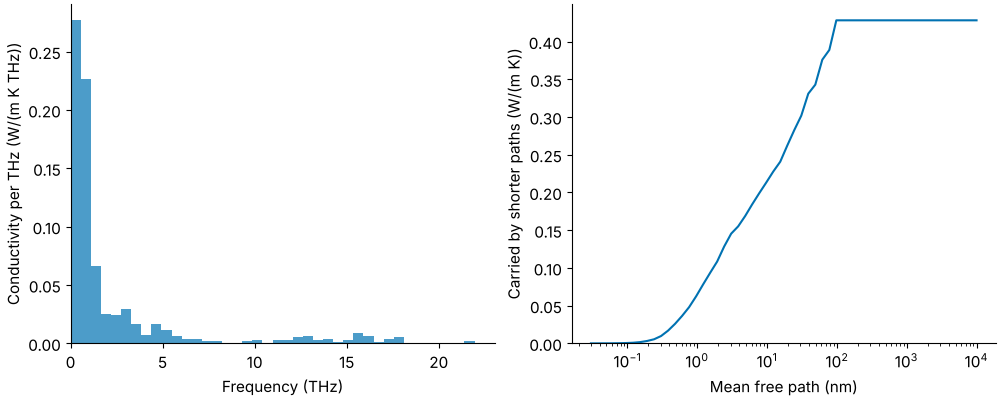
Which phonons of S2 carry the particle part of the conductivity at 300 K, by frequency (left) and accumulated over mean free path (right). Half of it comes from under 0.8 THz, and half from paths shorter than 9.9 nm.

Walls a distance L apart add a rate of about v/L to each mode. This is the mean conductivity with them, taking the terms between branches as unchanged, beside that of an isotopically pure crystal.

| T (K) | Large crystal | L = 10 nm | L = 30 nm | L = 100 nm | L = 1,000 nm | No isotopes |
| --- | --- | --- | --- | --- | --- | --- |
| 100 | 1.28 | 0.424 | 0.629 | 0.873 | 1.20 | 1.30 |
| 300 | 0.606 | 0.402 | 0.474 | 0.541 | 0.597 | 0.609 |
| 600 | 0.463 | 0.385 | 0.418 | 0.444 | 0.461 | 0.464 |

#### Convergence

At 300 K, as means over directions in W/(m K):

| Run | Wave vectors | Range of the constants (Å) | As particles | Between branches | Total |
| --- | --- | --- | --- | --- | --- |
| Main | 180 | 6.39 | 0.428 | 0.178 | 0.606 |
| Coarser mesh | 80 | 6.39 | 0.353 | 0.177 | 0.530 |
| Coarser mesh and shorter range | 80 | 5.24 | 0.482 | 0.173 | 0.654 |

The runs' differences give an error bar on the mean at 300 K. Where the finer mesh gives more, what a mesh misses is taken to go as its spacing.

| Source | Arithmetic | Change (W/(m K)) |
| --- | --- | --- |
| Mesh, carried on to an endless one | (0.606 − 0.530)/(∛(180/80) − 1) | 0.245 |
| Range of the constants | 0.654 − 0.530 | 0.124 |

The root of the sum of their squares is 0.275 W/(m K).

A finite mesh misses the longest sound waves, and relaxation times treat collisions that keep the crystal momentum as if they resisted the flow. Both tend to make the value too low, and leaving out four-phonon scattering and defects makes it too high.

### The polymorph's values

At 300 K the mean is 0.6 ± 0.3 W/(m K). That bar is the mean's alone, and covers the mesh and the range of the third-order constants, but those constants weren't tested against DFT for S2. It doesn't cover the harmonic supercell's size, four-phonon scattering, the shift of frequencies with temperature or defects, which may matter more.

At 300 K S2 conducts 0.973, 0.418 and 0.562 W/(m K) along its conventional axes a, b and c. Half of its particle part comes from mean free paths under 9.9 nm, and grains of 30 nm would bring the mean down to 0.474 W/(m K).

The formula for the coherence counts beating within one layer, chain or molecular unit as flow, even where no force joins that unit to the next. So it can overstate the conductivity across weak bonds, and with it the mean, which the bar doesn't cover. In S2 a coarser mesh changes the value at 300 K by −13%, so it isn't converged to better than that. In S2 a shorter range for the third-order constants changes the value by 23%, so it isn't converged in that range. With the force constants interpolated between the supercell's own wave vectors, S2 has imaginary modes down to 0.33i THz, which are left out of any sum that meets them. At q = (0, −1/5, 0) in the conventional cell's reciprocal axes, interpolation gives 0.33i THz, and a supercell that holds that wave vector gives 0.15 THz. So that mode is an artefact of the interpolation. False softness tends to overstate the atoms' thermal motion, and makes other values that hang on the lowest modes less sure. For I in S2 42% of the rms force isn't harmonic at 600 K, so that element's motion is rough from there. No separate long-range electric term is added to the phonons, so the splitting of longitudinal from transverse optical modes is missing at Γ and rough near it. The values are for a perfect crystal, and assume that the phase survives at each temperature.



## Powder patterns and thermal motion of polymorph S2

DFT here is VASP in r²SCAN+rVV10.

The phonons here are calculated in the learned interatomic potential that was used for the structure search.

A powder pattern is how a laboratory would recognise the phase. The lines' places follow from the cell by Bragg's law, λ = 2d sin θ, and their strengths from the structure factor F = Σ f·exp(−2π² g·U·g)·exp(2πi g·r), summed over the atoms. Here g is the reciprocal vector of length 1/d, r an atom's place, U its tensor of mean square displacements, and f its scattering strength. For X-rays f starts at the atomic number and falls with sin θ/λ, and for neutrons it's a fixed length, which doesn't grow with the atomic number. Both come from standard tables for neutral, natural atoms. The wavelength is set to λ = 1.5406 Å (copper Kα₁) throughout.

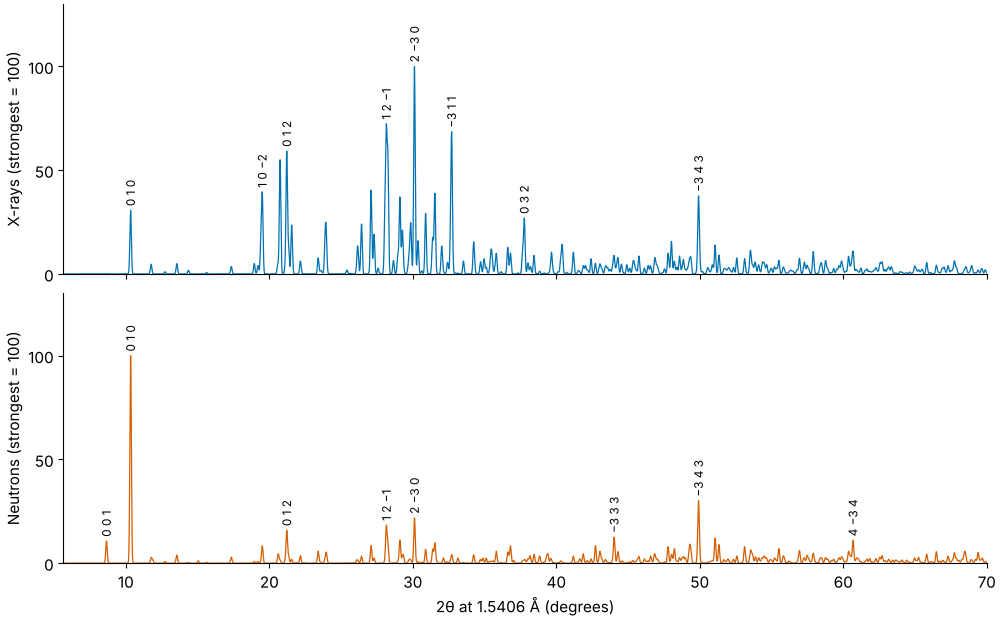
The calculated powder pattern of S2, for X-rays (top) and neutrons (bottom). Lines are given a full width of 0.12°, and some strong peaks are labelled, in the conventional cell of S2, by the reflection that adds the most at their top.

### Polymorph S2

DFT's static cell, in P-1, has a = 8.336, b = 9.403 and c = 10.291 Å, with α = 93.1°, β = 96.4° and γ = 114.7°. The thermal strain comes from the learned potential's phonons in twelve strained cells. To first order it is the elastic compliance times Σ E·γ/V, where E is a mode's energy with its zero-point part, γ its Grüneisen tensor and V the volume. At 300 K that gives 0.44%, 0.86% and 0.49% along a, b and c. The cell then has a = 8.372, b = 9.485 and c = 10.341 Å, with α = 93.1°, β = 96.3° and γ = 114.8°, which is 1.7% larger in volume. The fractional coordinates are left as DFT's.

#### Thermal motion

An atom of mass m has U = Σ E·e·e*/(m·ω²), averaged over the mesh's wave vectors and summed over the branches, where E is a mode's energy with its zero-point part and e the atom's part of its eigenvector. These come from the learned potential's harmonic phonons, on a mesh of 10×8×6. A finite mesh misses a little of the longest waves' motion. At 300 K the distinct sites have the following, in Å², with B = 8π²U for the mean.

| Element and Wyckoff letter | x | y | z | Least U | Middle | Greatest | Mean U | B |
| --- | --- | --- | --- | --- | --- | --- | --- | --- |
| O i | 0.8546 | 0.4749 | 0.1748 | 0.0087 | 0.0155 | 0.0266 | 0.0169 | 1.34 |
| O i | 0.1316 | 0.6587 | 0.5849 | 0.0104 | 0.0147 | 0.0214 | 0.0155 | 1.22 |
| O i | 0.2225 | 0.3841 | 0.3749 | 0.0090 | 0.0162 | 0.0205 | 0.0152 | 1.20 |
| O i | 0.9392 | 0.7175 | 0.3764 | 0.0126 | 0.0175 | 0.0321 | 0.0207 | 1.64 |
| O i | 0.5640 | 0.4437 | 0.2948 | 0.0083 | 0.0161 | 0.0254 | 0.0166 | 1.31 |
| O i | 0.7378 | 0.4453 | 0.8507 | 0.0122 | 0.0204 | 0.0293 | 0.0206 | 1.63 |
| Ca i | 0.1008 | 0.5710 | 0.3580 | 0.0091 | 0.0146 | 0.0192 | 0.0143 | 1.13 |
| Ca h | 0.5000 | 0.5000 | 0.5000 | 0.0110 | 0.0123 | 0.0236 | 0.0156 | 1.23 |
| Ca c | 0.0000 | 0.5000 | 0.0000 | 0.0090 | 0.0119 | 0.0230 | 0.0146 | 1.15 |
| Sn i | 0.7582 | 0.6445 | 0.2141 | 0.0089 | 0.0137 | 0.0289 | 0.0172 | 1.36 |
| Sn i | 0.9961 | 0.8097 | 0.5684 | 0.0131 | 0.0153 | 0.0174 | 0.0152 | 1.20 |
| Sn i | 0.6754 | 0.2752 | 0.2520 | 0.0102 | 0.0147 | 0.0222 | 0.0157 | 1.24 |
| Sn i | 0.5432 | 0.2294 | 0.8803 | 0.0165 | 0.0199 | 0.0415 | 0.0259 | 2.05 |
| Sn i | 0.7101 | 0.6537 | 0.8091 | 0.0105 | 0.0133 | 0.0236 | 0.0158 | 1.25 |
| I i | 0.8554 | 0.1295 | 0.9311 | 0.0174 | 0.0240 | 0.0621 | 0.0345 | 2.72 |
| I i | 0.4642 | 0.1688 | 0.5831 | 0.0180 | 0.0225 | 0.0349 | 0.0251 | 1.99 |

| T (K) | Mean U of O | Mean U of Ca | Mean U of Sn | Mean U of I |
| --- | --- | --- | --- | --- |
| 0 | 0.0038 | 0.0026 | 0.0018 | 0.0026 |
| 100 | 0.0074 | 0.0057 | 0.0063 | 0.0102 |
| 200 | 0.0123 | 0.0101 | 0.0121 | 0.0200 |
| 300 | 0.0176 | 0.0147 | 0.0180 | 0.0298 |
| 400 | 0.0230 | 0.0194 | 0.0239 | 0.0397 |
| 600 | 0.0340 | 0.0289 | 0.0358 | 0.0595 |
| 900 | 0.0507 | 0.0433 | 0.0536 | 0.0892 |

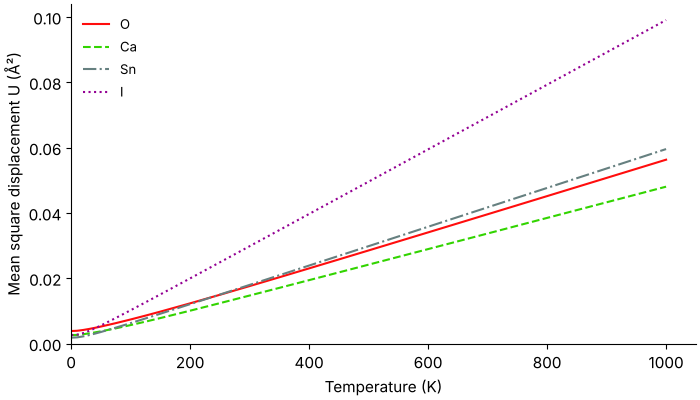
The harmonic mean square displacement along one direction in S2, averaged over directions and over each element's atoms. What remains at 0 K is zero-point motion.

#### The strongest X-ray line, worked through

For 2 −3 0, d = 2.9654 Å, so 2θ = 30.11° and sin θ/λ = 0.1686 per Å. Each element's sum is over its atoms in the calculated cell of 30, and holds their phases and thermal factors.

| Element | f (electrons) | Sum, real part | Imaginary part |
| --- | --- | --- | --- |
| O | 6.16 | 0.116 | 0.000 |
| Ca | 15.18 | −3.858 | 0.000 |
| Sn | 42.17 | −8.735 | 0.000 |
| I | 44.42 | −2.519 | 0.000 |

Adding f times each sum gives |F| = 538.1 electrons. The line's strength is |F|² times the number of equivalent reflections, 2, times the Lorentz and polarisation factor (1 + cos²2θ)/(sin²θ·cos θ) = 26.8. Neutrons have the same form without the factor 1 + cos²2θ.

#### Lines

From 2θ = 3.1° to 70°, 312 distinct reflections reach 1% of the strongest for X-rays or for neutrons. These are the 150 strongest. Reflections that overlap are listed apart.

| h k l | d (Å) | 2θ (°) | Equivalents | X-ray F (electrons) | X-ray strength (strongest = 100) | Neutron F (fm) | Neutron strength (strongest = 100) |
| --- | --- | --- | --- | --- | --- | --- | --- |
| 0 0 1 | 10.2141 | 8.65 | 2 | 5.3 | 0.1 | 18.1 | 10.7 |
| 0 1 0 | 8.5554 | 10.33 | 2 | 99.3 | 30.9 | 66.2 | 100.0 |
| 1 0 0 | 7.5168 | 11.76 | 2 | 44.3 | 4.7 | 12.2 | 2.6 |
| 1 0 −1 | 6.5290 | 13.55 | 2 | 52.6 | 5.0 | 17.2 | 3.9 |
| 0 0 2 | 5.1070 | 17.35 | 2 | 57.6 | 3.6 | 18.7 | 2.9 |
| 1 −2 0 | 4.6793 | 18.95 | 2 | 74.5 | 5.1 | 11.1 | 0.8 |
| 0 1 −2 | 4.6170 | 19.21 | 2 | 68.0 | 4.1 | 10.7 | 0.8 |
| 1 1 −1 | 4.5685 | 19.41 | 2 | 131.7 | 15.1 | 6.9 | 0.3 |
| 1 0 −2 | 4.5459 | 19.51 | 2 | 207.8 | 37.1 | 35.6 | 8.3 |
| −1 1 2 | 4.3111 | 20.59 | 2 | 74.7 | 4.3 | 3.5 | 0.1 |
| 1 −2 1 | 4.3037 | 20.62 | 2 | 22.2 | 0.4 | 27.4 | 4.4 |
| 0 2 0 | 4.2777 | 20.75 | 2 | 270.7 | 55.4 | 16.1 | 1.5 |
| −1 2 1 | 4.2063 | 21.10 | 2 | 64.3 | 3.0 | 13.2 | 1.0 |
| 0 1 2 | 4.1851 | 21.21 | 2 | 285.6 | 58.9 | 53.1 | 15.6 |
| 2 −1 0 | 4.1602 | 21.34 | 2 | 129.0 | 11.9 | 24.7 | 3.3 |
| 1 −1 2 | 4.1197 | 21.55 | 2 | 177.3 | 22.0 | 18.5 | 1.8 |
| −2 1 1 | 4.0077 | 22.16 | 2 | 97.5 | 6.3 | 26.6 | 3.6 |
| 0 2 1 | 3.7980 | 23.40 | 2 | 115.1 | 7.8 | 35.4 | 5.7 |
| 2 −2 0 | 3.7245 | 23.87 | 2 | 131.8 | 9.8 | 16.0 | 1.1 |
| 2 −1 1 | 3.7147 | 23.94 | 2 | 165.6 | 15.4 | 20.7 | 1.9 |
| 2 0 −1 | 3.7081 | 23.98 | 2 | 116.1 | 7.5 | 28.8 | 3.6 |
| 0 0 3 | 3.4047 | 26.15 | 2 | 149.5 | 10.4 | 15.5 | 0.9 |
| −1 2 2 | 3.3993 | 26.19 | 2 | 81.1 | 3.1 | 6.1 | 0.1 |
| 2 0 1 | 3.3705 | 26.42 | 2 | 230.6 | 24.3 | 30.0 | 3.3 |
| 0 1 −3 | 3.2917 | 27.07 | 2 | 129.5 | 7.3 | 13.2 | 0.6 |
| 1 0 −3 | 3.2881 | 27.10 | 2 | 282.2 | 34.4 | 48.0 | 7.9 |
| 2 0 −2 | 3.2645 | 27.30 | 2 | 212.7 | 19.3 | 26.5 | 2.4 |
| 1 1 2 | 3.2312 | 27.58 | 2 | 81.4 | 2.8 | 3.3 | 0.0 |
| 1 2 0 | 3.1778 | 28.06 | 2 | 261.8 | 27.5 | 17.3 | 1.0 |
| 1 2 −1 | 3.1671 | 28.15 | 2 | 397.5 | 63.0 | 73.2 | 17.2 |
| −1 1 3 | 3.1552 | 28.26 | 2 | 364.0 | 52.4 | 52.1 | 8.7 |
| 0 2 2 | 3.1133 | 28.65 | 2 | 130.6 | 6.5 | 7.5 | 0.2 |
| −2 2 2 | 3.0815 | 28.95 | 2 | 155.0 | 9.0 | 16.4 | 0.8 |
| 2 −1 2 | 3.0667 | 29.09 | 2 | 302.2 | 34.0 | 49.3 | 7.3 |
| 1 −3 1 | 3.0655 | 29.11 | 2 | 93.3 | 3.2 | 35.5 | 3.8 |
| 0 1 3 | 3.0490 | 29.27 | 2 | 234.8 | 20.2 | 29.6 | 2.6 |
| 1 −1 3 | 3.0411 | 29.35 | 2 | 90.1 | 3.0 | 32.1 | 3.1 |
| 2 1 −1 | 3.0080 | 29.68 | 2 | 89.4 | 2.9 | 12.9 | 0.5 |
| 2 1 0 | 2.9997 | 29.76 | 2 | 153.3 | 8.3 | 24.0 | 1.7 |
| 1 1 −3 | 2.9900 | 29.86 | 2 | 258.3 | 23.5 | 21.1 | 1.3 |
| 2 −3 0 | 2.9654 | 30.11 | 2 | 538.1 | 100.0 | 85.1 | 20.5 |
| 2 −2 2 | 2.9419 | 30.36 | 2 | 205.8 | 14.4 | 12.5 | 0.4 |
| 1 2 −2 | 2.8924 | 30.89 | 2 | 299.9 | 29.4 | 49.9 | 6.7 |
| 0 3 0 | 2.8518 | 31.34 | 2 | 97.1 | 3.0 | 13.5 | 0.5 |
| −2 3 1 | 2.8479 | 31.39 | 2 | 115.6 | 4.2 | 17.9 | 0.8 |
| 2 −3 1 | 2.8476 | 31.39 | 2 | 187.0 | 11.0 | 45.9 | 5.5 |
| 2 0 2 | 2.8349 | 31.53 | 2 | 353.0 | 39.0 | 60.9 | 9.6 |
| 1 −2 3 | 2.7936 | 32.01 | 2 | 210.6 | 13.4 | 6.9 | 0.1 |
| 1 −3 2 | 2.7591 | 32.42 | 2 | 137.0 | 5.5 | 13.4 | 0.4 |
| 3 −1 0 | 2.7427 | 32.62 | 2 | 212.1 | 13.1 | 16.7 | 0.7 |
| −3 1 1 | 2.7360 | 32.70 | 2 | 466.1 | 62.8 | 36.9 | 3.3 |
| 2 0 −3 | 2.7307 | 32.77 | 2 | 97.8 | 2.8 | 14.0 | 0.5 |
| 0 3 1 | 2.6709 | 33.53 | 2 | 151.7 | 6.3 | 10.9 | 0.3 |
| 0 3 −2 | 2.6169 | 34.24 | 2 | 235.6 | 14.5 | 42.4 | 4.0 |
| 1 1 3 | 2.5813 | 34.72 | 2 | 136.7 | 4.7 | 20.5 | 0.9 |
| 2 −3 2 | 2.5642 | 34.96 | 2 | 164.6 | 6.8 | 5.4 | 0.1 |
| −3 1 2 | 2.5531 | 35.12 | 2 | 109.0 | 2.9 | 0.6 | 0.0 |
| 0 2 3 | 2.5303 | 35.45 | 2 | 189.7 | 8.7 | 16.9 | 0.6 |
| 0 1 −4 | 2.5250 | 35.52 | 2 | 162.7 | 6.4 | 11.4 | 0.3 |
| 2 −1 3 | 2.5050 | 35.82 | 2 | 189.3 | 8.5 | 47.6 | 4.7 |
| −1 1 4 | 2.4524 | 36.61 | 2 | 232.0 | 12.2 | 46.7 | 4.3 |
| −3 3 1 | 2.4402 | 36.80 | 2 | 212.8 | 10.1 | 65.0 | 8.2 |
| 1 −3 3 | 2.3872 | 37.65 | 2 | 213.0 | 9.6 | 1.9 | 0.0 |
| 1 −1 4 | 2.3803 | 37.76 | 2 | 135.0 | 3.8 | 13.4 | 0.3 |
| 0 3 2 | 2.3798 | 37.77 | 2 | 326.7 | 22.5 | 20.2 | 0.8 |
| 1 3 −1 | 2.3649 | 38.02 | 2 | 160.3 | 5.3 | 32.0 | 1.9 |
| 2 −4 0 | 2.3397 | 38.44 | 2 | 210.2 | 9.0 | 46.4 | 3.9 |
| −2 1 4 | 2.2898 | 39.32 | 2 | 9.6 | 0.0 | 40.9 | 2.9 |
| 2 2 −2 | 2.2842 | 39.42 | 2 | 29.9 | 0.2 | 48.6 | 4.1 |
| 1 −2 4 | 2.2706 | 39.66 | 2 | 227.7 | 9.8 | 15.0 | 0.4 |
| 2 −3 3 | 2.2359 | 40.30 | 2 | 180.5 | 6.0 | 24.6 | 1.0 |
| −3 2 3 | 2.2304 | 40.41 | 2 | 251.6 | 11.5 | 13.6 | 0.3 |
| 3 1 −1 | 2.1899 | 41.19 | 2 | 237.0 | 9.8 | 32.0 | 1.6 |
| −2 2 4 | 2.1556 | 41.88 | 2 | 153.9 | 4.0 | 53.3 | 4.4 |
| 1 2 −4 | 2.1481 | 42.03 | 2 | 155.5 | 4.0 | 8.2 | 0.1 |
| 3 0 2 | 2.1292 | 42.42 | 2 | 212.4 | 7.4 | 36.8 | 2.0 |
| 1 1 4 | 2.1150 | 42.72 | 2 | 147.5 | 3.5 | 49.3 | 3.6 |
| 2 1 −4 | 2.1142 | 42.73 | 2 | 104.8 | 1.8 | 57.0 | 4.8 |
| 2 2 −3 | 2.0996 | 43.05 | 2 | 163.7 | 4.2 | 59.3 | 5.2 |
| −4 2 1 | 2.0829 | 43.41 | 2 | 135.8 | 2.9 | 34.0 | 1.7 |
| 2 −2 4 | 2.0598 | 43.92 | 2 | 136.0 | 2.8 | 22.8 | 0.7 |
| 3 1 1 | 2.0560 | 44.01 | 2 | 180.7 | 4.9 | 56.2 | 4.5 |
| −3 3 3 | 2.0543 | 44.04 | 2 | 164.0 | 4.0 | 77.8 | 8.6 |
| 3 −2 3 | 2.0441 | 44.28 | 2 | 164.2 | 4.0 | 43.6 | 2.7 |
| 0 0 5 | 2.0428 | 44.31 | 2 | 161.6 | 3.9 | 45.9 | 2.9 |
| 1 3 2 | 2.0331 | 44.53 | 2 | 173.1 | 4.4 | 17.0 | 0.4 |
| −4 3 1 | 2.0081 | 45.11 | 2 | 139.9 | 2.8 | 21.3 | 0.6 |
| 1 −4 3 | 1.9995 | 45.32 | 2 | 137.8 | 2.7 | 30.1 | 1.2 |
| −1 1 5 | 1.9950 | 45.43 | 2 | 162.7 | 3.7 | 10.6 | 0.2 |
| 2 0 4 | 1.9812 | 45.76 | 2 | 250.7 | 8.6 | 48.2 | 3.1 |
| 3 −4 2 | 1.9659 | 46.14 | 2 | 144.3 | 2.8 | 38.8 | 2.0 |
| 4 −3 1 | 1.9488 | 46.57 | 2 | 171.9 | 3.9 | 49.3 | 3.1 |
| 0 1 5 | 1.9388 | 46.82 | 2 | 145.0 | 2.7 | 45.8 | 2.7 |
| 3 0 −4 | 1.9362 | 46.89 | 2 | 221.7 | 6.4 | 47.7 | 2.9 |
| 2 3 −1 | 1.9314 | 47.01 | 2 | 165.6 | 3.5 | 34.6 | 1.5 |
| 1 0 5 | 1.9019 | 47.78 | 2 | 163.1 | 3.3 | 76.4 | 7.2 |
| −2 4 3 | 1.9016 | 47.79 | 2 | 228.1 | 6.5 | 22.8 | 0.6 |
| 2 −5 0 | 1.8933 | 48.01 | 2 | 294.4 | 10.7 | 39.3 | 1.9 |
| 1 −2 5 | 1.8933 | 48.01 | 2 | 145.7 | 2.6 | 19.5 | 0.5 |
| 3 1 2 | 1.8920 | 48.05 | 2 | 155.2 | 3.0 | 39.7 | 1.9 |
| 2 2 −4 | 1.8858 | 48.22 | 2 | 208.0 | 5.3 | 65.9 | 5.3 |
| 4 0 0 | 1.8792 | 48.40 | 2 | 165.3 | 3.3 | 28.3 | 1.0 |
| 1 4 −1 | 1.8724 | 48.58 | 2 | 268.6 | 8.7 | 46.8 | 2.6 |
| 1 3 −4 | 1.8628 | 48.85 | 2 | 200.8 | 4.8 | 48.4 | 2.8 |
| 1 −5 0 | 1.8488 | 49.25 | 2 | 180.8 | 3.8 | 55.4 | 3.6 |
| 1 −5 1 | 1.8467 | 49.31 | 2 | 140.4 | 2.3 | 63.6 | 4.7 |
| 3 2 0 | 1.8444 | 49.37 | 2 | 194.2 | 4.4 | 59.0 | 4.0 |
| 4 −3 2 | 1.8265 | 49.89 | 2 | 290.8 | 9.6 | 93.7 | 10.0 |
| 2 1 −5 | 1.8264 | 49.89 | 2 | 280.5 | 8.9 | 67.2 | 5.2 |
| −3 4 3 | 1.8251 | 49.93 | 2 | 412.1 | 19.1 | 121.1 | 16.7 |
| 1 −4 4 | 1.7935 | 50.87 | 2 | 179.4 | 3.5 | 26.0 | 0.8 |
| 1 −5 2 | 1.7872 | 51.06 | 2 | 358.5 | 13.8 | 102.8 | 11.6 |
| 1 1 5 | 1.7784 | 51.33 | 2 | 281.7 | 8.4 | 89.5 | 8.7 |
| −3 1 5 | 1.7463 | 52.35 | 2 | 178.0 | 3.2 | 38.8 | 1.6 |
| 3 2 −3 | 1.7394 | 52.57 | 2 | 275.2 | 7.6 | 54.5 | 3.1 |
| 4 −4 2 | 1.7228 | 53.12 | 2 | 274.6 | 7.4 | 87.6 | 7.9 |
| 3 1 3 | 1.7117 | 53.49 | 2 | 180.9 | 3.2 | 23.5 | 0.6 |
| 4 1 −1 | 1.7101 | 53.54 | 2 | 279.9 | 7.5 | 60.5 | 3.7 |
| −4 1 4 | 1.7005 | 53.87 | 2 | 197.0 | 3.7 | 47.9 | 2.3 |
| 2 0 5 | 1.6935 | 54.11 | 2 | 184.9 | 3.2 | 44.0 | 1.9 |
| 1 1 −6 | 1.6866 | 54.35 | 2 | 209.4 | 4.1 | 50.0 | 2.5 |
| −2 3 5 | 1.6824 | 54.50 | 2 | 186.3 | 3.2 | 45.7 | 2.1 |
| −1 1 6 | 1.6774 | 54.67 | 2 | 196.2 | 3.5 | 33.1 | 1.1 |
| −1 4 4 | 1.6627 | 55.20 | 2 | 192.9 | 3.3 | 49.1 | 2.3 |
| 3 2 2 | 1.6542 | 55.51 | 2 | 266.7 | 6.3 | 81.1 | 6.3 |
| 0 2 −6 | 1.6458 | 55.81 | 2 | 166.8 | 2.4 | 53.5 | 2.7 |
| 4 1 −3 | 1.6160 | 56.94 | 2 | 187.1 | 2.9 | 32.9 | 1.0 |
| 5 −2 1 | 1.6068 | 57.29 | 2 | 207.0 | 3.5 | 28.9 | 0.8 |
| 5 −1 0 | 1.6025 | 57.46 | 2 | 209.4 | 3.6 | 53.1 | 2.6 |
| −5 4 1 | 1.5913 | 57.90 | 2 | 361.5 | 10.5 | 67.7 | 4.1 |
| 0 3 5 | 1.5796 | 58.37 | 2 | 192.5 | 2.9 | 48.5 | 2.1 |
| 3 −2 5 | 1.5705 | 58.75 | 2 | 193.1 | 2.9 | 32.2 | 0.9 |
| 2 3 3 | 1.5696 | 58.78 | 2 | 203.3 | 3.2 | 36.4 | 1.2 |
| −4 2 5 | 1.5436 | 59.87 | 2 | 241.7 | 4.4 | 53.4 | 2.4 |
| −5 1 3 | 1.5322 | 60.36 | 2 | 281.1 | 5.8 | 67.2 | 3.8 |
| 1 −6 1 | 1.5292 | 60.49 | 2 | 191.2 | 2.7 | 60.2 | 3.0 |
| 2 4 −3 | 1.5270 | 60.59 | 2 | 226.8 | 3.7 | 26.8 | 0.6 |
| 1 −6 0 | 1.5259 | 60.64 | 2 | 180.7 | 2.4 | 60.2 | 3.0 |
| 4 −3 4 | 1.5248 | 60.69 | 2 | 228.0 | 3.8 | 70.0 | 4.1 |
| 0 2 6 | 1.5245 | 60.70 | 2 | 173.5 | 2.2 | 55.8 | 2.6 |
| 2 3 −5 | 1.5127 | 61.22 | 2 | 200.7 | 2.9 | 30.7 | 0.8 |
| −2 6 2 | 1.4806 | 62.70 | 2 | 260.9 | 4.6 | 62.5 | 3.1 |
| 4 −6 1 | 1.4673 | 63.34 | 2 | 200.7 | 2.7 | 7.0 | 0.0 |
| 1 −4 6 | 1.4288 | 65.25 | 2 | 174.7 | 1.9 | 59.2 | 2.6 |
| 1 5 2 | 1.4179 | 65.81 | 2 | 267.5 | 4.3 | 68.8 | 3.5 |
| 1 2 −7 | 1.4054 | 66.47 | 2 | 189.9 | 2.1 | 61.4 | 2.8 |
| 1 −2 7 | 1.4051 | 66.49 | 2 | 176.5 | 1.8 | 62.0 | 2.8 |
| −6 2 1 | 1.3822 | 67.74 | 2 | 264.0 | 4.0 | 74.9 | 4.0 |
| −5 2 5 | 1.3695 | 68.45 | 2 | 118.6 | 0.8 | 72.0 | 3.7 |
| −5 1 5 | 1.3531 | 69.40 | 2 | 108.1 | 0.6 | 65.4 | 3.0 |

### Limits

As a test, six supercells were drawn from the harmonic phonons' own distribution of displacements, with zero-point motion. This is the rms force that the harmonic constants miss in them, as a share of the whole, at the first of 100, 300 and 600 K where it passes 40%. The test's supercell is smaller than the phonons', and has harmonic constants of its own. A large share need not shift an element's mean frequency much.

| T (K) | All atoms of S2 | O | Ca | Sn | I |
| --- | --- | --- | --- | --- | --- |
| 600 | 35% | 35% | 38% | 33% | 42% |

Texture, absorption, anomalous scattering and diffuse scattering are left out. With the force constants interpolated between the supercell's own wave vectors, S2 has imaginary modes down to 0.33i THz, which are left out of any sum that meets them. At q = (0, −1/5, 0) in the conventional cell's reciprocal axes, interpolation gives 0.33i THz, and a supercell that holds that wave vector gives 0.15 THz. So that mode is an artefact of the interpolation. False softness tends to overstate the atoms' thermal motion, and makes other values that hang on the lowest modes less sure. For I in S2 42% of the rms force isn't harmonic at 600 K, so that element's motion is rough from there. No separate long-range electric term is added to the phonons, so the splitting of longitudinal from transverse optical modes is missing at Γ and rough near it.

Further known sources of error: the mesh of k-points or wave vectors.

## Local structure and the atoms' vibrations of polymorph S2

The phonons here are calculated in the learned interatomic potential that was used for the structure search.

Total scattering and X-ray absorption fine structure see distances between atoms, blurred by vibration. Neighbours tend to move together, so the blur is less than their separate motions would give. For two atoms joined by the unit vector d, the mean square relative displacement is σ² = d·U₁·d + d·U₂·d − 2⟨(d·u₁)(d·u₂)⟩, where U is an atom's own mean square displacement and the last term is summed over all the phonons with their phases.

### Polymorph S2

The phonons are the learned potential's, from a supercell of 1980 atoms and a mesh of 10×8×6 wave vectors. Distances are those of its static structure, with no thermal expansion.

#### Near contacts

Each row is a set of contacts that symmetry makes equal, in the first shell of its two elements. Two elements are listed if their shortest distance is within 1.25 times the larger of their nearest-neighbour distances. A shell ends at the widest gap in their distances that begins within 1.35 times the shortest. σ² is in Å². The last column is the share of the two atoms' separate motion at 300 K that their moving together removes.

| Pair | Length (Å) | In the primitive cell | σ² at 20 K | σ² at 100 K | σ² at 200 K | σ² at 300 K | σ² at 450 K | σ² at 600 K | Correlation |
| --- | --- | --- | --- | --- | --- | --- | --- | --- | --- |
| Ca–O | 2.251 | 2 | 0.0033 | 0.0035 | 0.0040 | 0.0049 | 0.0065 | 0.0083 | 71% |
| Ca–O | 2.299 | 2 | 0.0040 | 0.0042 | 0.0051 | 0.0064 | 0.0086 | 0.0111 | 75% |
| Ca–O | 2.309 | 2 | 0.0042 | 0.0044 | 0.0053 | 0.0067 | 0.0091 | 0.0117 | 75% |
| Ca–O | 2.329 | 2 | 0.0041 | 0.0044 | 0.0054 | 0.0069 | 0.0095 | 0.0122 | 72% |
| Ca–O | 2.372 | 2 | 0.0046 | 0.0049 | 0.0062 | 0.0080 | 0.0111 | 0.0144 | 72% |
| Ca–O | 2.374 | 2 | 0.0046 | 0.0049 | 0.0063 | 0.0081 | 0.0113 | 0.0146 | 67% |
| Ca–O | 2.384 | 2 | 0.0051 | 0.0055 | 0.0071 | 0.0093 | 0.0131 | 0.0170 | 71% |
| Ca–O | 2.390 | 2 | 0.0048 | 0.0053 | 0.0071 | 0.0095 | 0.0133 | 0.0173 | 70% |
| Ca–O | 2.448 | 2 | 0.0057 | 0.0063 | 0.0087 | 0.0117 | 0.0166 | 0.0217 | 63% |
| Ca–O | 2.704 | 2 | 0.0091 | 0.0139 | 0.0233 | 0.0336 | 0.0494 | 0.0654 | 12% |
| Sn–O | 1.987 | 2 | 0.0020 | 0.0020 | 0.0022 | 0.0024 | 0.0030 | 0.0037 | 92% |
| Sn–O | 2.026 | 2 | 0.0021 | 0.0021 | 0.0024 | 0.0028 | 0.0035 | 0.0043 | 92% |
| Sn–O | 2.050 | 2 | 0.0023 | 0.0024 | 0.0026 | 0.0030 | 0.0038 | 0.0048 | 88% |
| Sn–O | 2.056 | 2 | 0.0025 | 0.0025 | 0.0028 | 0.0033 | 0.0042 | 0.0053 | 92% |
| Sn–O | 2.076 | 2 | 0.0025 | 0.0026 | 0.0029 | 0.0034 | 0.0044 | 0.0055 | 88% |
| Sn–O | 2.093 | 2 | 0.0027 | 0.0028 | 0.0032 | 0.0038 | 0.0050 | 0.0063 | 89% |
| Sn–O | 2.102 | 2 | 0.0027 | 0.0028 | 0.0031 | 0.0038 | 0.0049 | 0.0062 | 90% |
| Sn–O | 2.118 | 2 | 0.0028 | 0.0029 | 0.0034 | 0.0042 | 0.0056 | 0.0071 | 89% |
| Sn–O | 2.127 | 2 | 0.0027 | 0.0029 | 0.0033 | 0.0040 | 0.0053 | 0.0067 | 85% |
| Sn–O | 2.142 | 2 | 0.0030 | 0.0031 | 0.0036 | 0.0044 | 0.0058 | 0.0074 | 85% |
| Sn–O | 2.177 | 2 | 0.0032 | 0.0034 | 0.0042 | 0.0052 | 0.0071 | 0.0092 | 79% |
| Sn–O | 2.180 | 2 | 0.0034 | 0.0037 | 0.0046 | 0.0059 | 0.0081 | 0.0104 | 85% |
| Sn–O | 2.187 | 2 | 0.0033 | 0.0035 | 0.0043 | 0.0054 | 0.0074 | 0.0095 | 83% |
| I–O | 3.505 | 2 | 0.0051 | 0.0067 | 0.0103 | 0.0144 | 0.0209 | 0.0275 | 69% |
| I–O | 3.578 | 2 | 0.0045 | 0.0066 | 0.0105 | 0.0148 | 0.0215 | 0.0283 | 61% |
| I–O | 3.727 | 2 | 0.0059 | 0.0097 | 0.0161 | 0.0231 | 0.0339 | 0.0449 | 34% |
| I–O | 3.764 | 2 | 0.0052 | 0.0099 | 0.0171 | 0.0247 | 0.0363 | 0.0481 | 49% |
| I–O | 3.844 | 2 | 0.0082 | 0.0176 | 0.0321 | 0.0471 | 0.0699 | 0.0929 | 36% |
| I–O | 3.867 | 2 | 0.0051 | 0.0077 | 0.0125 | 0.0177 | 0.0258 | 0.0341 | 52% |
| I–O | 3.892 | 2 | 0.0054 | 0.0089 | 0.0147 | 0.0211 | 0.0309 | 0.0408 | 48% |
| I–O | 3.980 | 2 | 0.0063 | 0.0117 | 0.0203 | 0.0295 | 0.0434 | 0.0576 | 22% |
| I–O | 3.986 | 2 | 0.0063 | 0.0121 | 0.0211 | 0.0306 | 0.0452 | 0.0599 | 32% |
| I–O | 3.994 | 2 | 0.0061 | 0.0134 | 0.0240 | 0.0350 | 0.0517 | 0.0686 | 36% |
| I–O | 3.996 | 2 | 0.0061 | 0.0116 | 0.0202 | 0.0293 | 0.0432 | 0.0573 | 39% |
| Ca–I | 3.161 | 2 | 0.0037 | 0.0055 | 0.0092 | 0.0132 | 0.0194 | 0.0257 | 71% |
| Ca–I | 3.183 | 2 | 0.0038 | 0.0056 | 0.0094 | 0.0136 | 0.0201 | 0.0266 | 70% |
| Ca–I | 3.350 | 2 | 0.0042 | 0.0073 | 0.0128 | 0.0187 | 0.0277 | 0.0368 | 44% |
| Ca–I | 4.124 | 2 | 0.0063 | 0.0158 | 0.0299 | 0.0443 | 0.0662 | 0.0880 | 21% |
| Sn–I | 3.000 | 2 | 0.0023 | 0.0035 | 0.0061 | 0.0088 | 0.0131 | 0.0174 | 86% |
| Sn–I | 3.087 | 2 | 0.0031 | 0.0058 | 0.0106 | 0.0156 | 0.0232 | 0.0309 | 61% |

Where a shell is narrow, a measurement sees its thermal σ² and the static variance of its lengths added together. By kind, and split at any gap of over 0.2 Å, these are:

| Pair | Contacts in the primitive cell | Mean length (Å) | Static variance (Å²) | Thermal σ² at 20 K (Å²) | At 300 K | Range of lengths (Å) | Range of σ² at 300 K |
| --- | --- | --- | --- | --- | --- | --- | --- |
| Ca–O from 2.25 Å | 18 | 2.351 | 0.0031 | 0.0045 | 0.0079 | 2.251 to 2.448 | 0.0049 to 0.0117 |
| Ca–O from 2.70 Å | 2 | 2.704 | 0.0000 | 0.0091 | 0.0336 | 2.704 to 2.704 | 0.0336 to 0.0336 |
| Sn–O | 26 | 2.102 | 0.0035 | 0.0027 | 0.0040 | 1.987 to 2.187 | 0.0024 to 0.0059 |
| I–O | 22 | 3.830 | 0.0264 | 0.0058 | 0.0261 | 3.505 to 3.996 | 0.0144 to 0.0471 |
| Ca–I from 3.16 Å | 6 | 3.231 | 0.0071 | 0.0039 | 0.0152 | 3.161 to 3.350 | 0.0132 to 0.0187 |
| Ca–I from 4.12 Å | 2 | 4.124 | 0.0000 | 0.0063 | 0.0443 | 4.124 to 4.124 | 0.0443 to 0.0443 |
| Sn–I | 4 | 3.043 | 0.0019 | 0.0027 | 0.0122 | 3.000 to 3.087 | 0.0088 to 0.0156 |

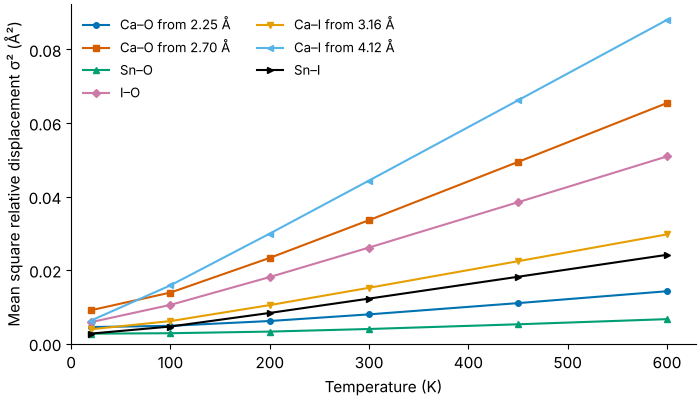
The mean σ² of each kind of near contact in S2. A stiff bond has a small value that rises slowly.

#### Pair distribution

Every pair within 13.5 Å adds a Gaussian of variance σ² at its distance. With ρᵢⱼ(r) the pairs of two elements per Å and per atom, each counted from both of its atoms, ρ the atoms per Å³ and w an element's weight, G(r) = Σ wᵢ·wⱼ·ρᵢⱼ(r)/(⟨w⟩²·r) − 4πr·ρ. Here ρ = 1/23.896. For X-rays w is taken as the atomic number, and for neutrons it is the natural element's scattering length in pymatgen's table. At 300 K, in 1/Å²:

| r (Å) | X-rays | neutrons |
| --- | --- | --- |
| 1.20 | −0.63 | −0.63 |
| 1.30 | −0.68 | −0.68 |
| 1.40 | −0.74 | −0.74 |
| 1.50 | −0.79 | −0.79 |
| 1.60 | −0.84 | −0.84 |
| 1.70 | −0.89 | −0.89 |
| 1.80 | −0.95 | −0.95 |
| 1.90 | −0.91 | −0.79 |
| 2.00 | −0.03 | 1.42 |
| 2.10 | 0.59 | 3.02 |
| 2.20 | −0.18 | 1.52 |
| 2.30 | −0.73 | 0.68 |
| 2.40 | −0.96 | 0.11 |
| 2.50 | −1.19 | −0.73 |
| 2.60 | −1.32 | −1.03 |
| 2.70 | −1.34 | −0.59 |
| 2.80 | −1.26 | −0.08 |
| 2.90 | −0.92 | −0.19 |
| 3.00 | −0.45 | −0.48 |
| 3.10 | −0.36 | −0.49 |
| 3.20 | −0.19 | −0.29 |
| 3.30 | 0.36 | 0.01 |
| 3.40 | 0.73 | 0.27 |
| 3.50 | 1.24 | 0.45 |
| 3.60 | 1.30 | 0.47 |
| 3.70 | 1.56 | 0.69 |
| 3.80 | 2.05 | 1.03 |
| 3.90 | 1.69 | 0.94 |
| 4.00 | 1.04 | 0.54 |
| 4.10 | 0.74 | 0.28 |
| 4.20 | 0.52 | 0.21 |
| 4.30 | 0.24 | 0.15 |
| 4.40 | −0.03 | 0.10 |
| 4.50 | −0.21 | 0.16 |
| 4.60 | −0.37 | 0.29 |
| 4.70 | −0.54 | 0.15 |
| 4.80 | −0.72 | −0.29 |
| 4.90 | −0.88 | −0.75 |
| 5.00 | −1.01 | −1.03 |
| 5.10 | −1.06 | −1.03 |
| 5.20 | −0.98 | −0.87 |
| 5.30 | −0.88 | −0.66 |
| 5.40 | −0.88 | −0.44 |
| 5.50 | −0.79 | −0.27 |
| 5.60 | −0.52 | −0.16 |
| 5.70 | −0.05 | 0.10 |
| 5.80 | 0.57 | 0.46 |
| 5.90 | 0.94 | 0.59 |
| 6.00 | 0.84 | 0.39 |
| 6.10 | 0.66 | 0.09 |
| 6.20 | 0.55 | −0.24 |
| 6.30 | 0.49 | −0.44 |
| 6.40 | 0.54 | −0.38 |
| 6.50 | 0.59 | −0.25 |
| 6.60 | 0.63 | −0.16 |
| 6.70 | 0.58 | −0.08 |
| 6.80 | 0.37 | −0.05 |
| 6.90 | 0.08 | −0.14 |
| 7.00 | −0.14 | −0.25 |
| 7.10 | −0.22 | −0.30 |
| 7.20 | −0.11 | −0.23 |
| 7.30 | 0.07 | −0.09 |
| 7.40 | 0.11 | 0.02 |
| 7.50 | −0.01 | 0.09 |
| 7.60 | −0.18 | 0.09 |
| 7.70 | −0.33 | −0.05 |
| 7.80 | −0.48 | −0.29 |
| 7.90 | −0.65 | −0.51 |
| 8.00 | −0.81 | −0.62 |

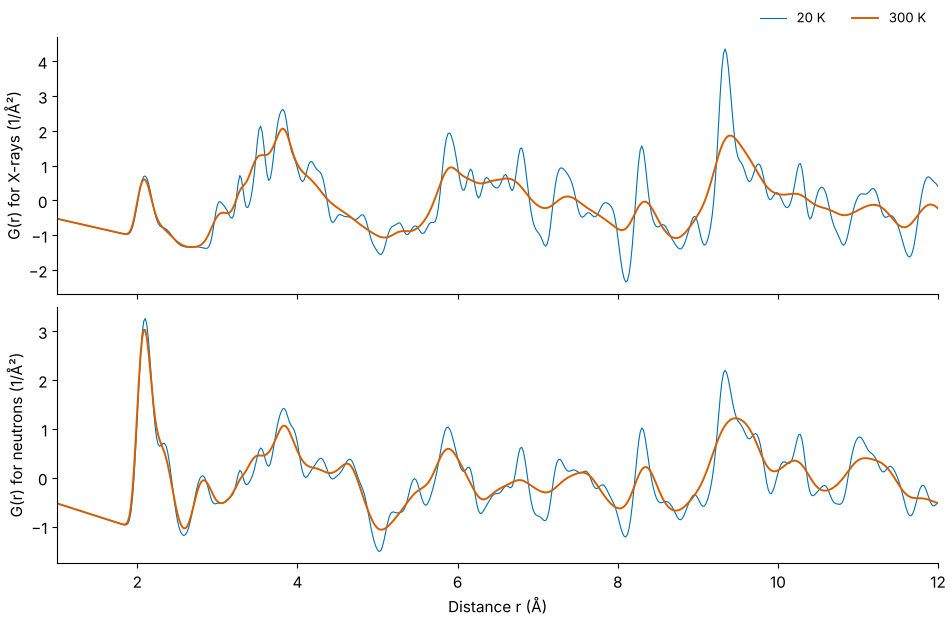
The reduced pair distribution function of S2 at 20 and 300 K, weighted for X-rays and for neutrons. The peaks' widths come from harmonic vibration alone, with no instrument's blur.

#### Kinetic energies and isotopes

An atom's kinetic energy K is half of its share of every mode's energy, and its mean force constant is its mass times its mean square angular frequency. K exceeds the classical 3kT/2 by an amount that, when hot, goes as the force constant over the mass, so among one element's sites the stiffest draws the heavy isotopes most. Modes too soft to count elsewhere are given their classical energy here. For a nominal isotope one unit heavier than the element's mean mass m, whether or not it has one, ln β = (K/kT − 3/2)/(m + 1), to first order in the mass. For the first site below at 300 K that is (51.396/25.852 − 1.5)/(16.00 + 1) = 28.71×10⁻³. Between two phases at equilibrium the difference of their 1000 ln β is the vibrational part of the fractionation, per thousand. In the heaviest elements the nucleus's size matters more.

| Element | Atoms | Nearest neighbour (Å) | K at 20 K (meV) | K at 300 K | K at 600 K | Force constant (N/m) | 1000 ln β at 300 K | At 600 K |
| --- | --- | --- | --- | --- | --- | --- | --- | --- |
| O | 2 | 2.093 | 37.879 | 51.396 | 84.262 | 174 | 28.71 | 7.63 |
| O | 2 | 2.050 | 36.985 | 50.926 | 84.017 | 168 | 27.64 | 7.35 |
| O | 2 | 2.076 | 37.726 | 51.204 | 84.144 | 171 | 28.28 | 7.50 |
| O | 2 | 1.987 | 37.377 | 52.661 | 85.184 | 201 | 31.59 | 8.68 |
| O | 2 | 2.177 | 35.092 | 49.474 | 83.175 | 145 | 24.34 | 6.39 |
| O | 2 | 2.056 | 33.875 | 49.462 | 83.221 | 147 | 24.31 | 6.45 |
| Ca | 2 | 2.309 | 19.724 | 42.470 | 79.443 | 121 | 3.48 | 0.89 |
| Ca | 1 | 2.299 | 20.097 | 42.699 | 79.564 | 129 | 3.69 | 0.95 |
| Ca | 1 | 2.251 | 20.744 | 42.899 | 79.671 | 136 | 3.88 | 1.00 |
| Sn | 2 | 1.987 | 13.456 | 41.116 | 78.773 | 233 | 0.76 | 0.20 |
| Sn | 2 | 2.026 | 12.873 | 40.897 | 78.654 | 210 | 0.68 | 0.18 |
| Sn | 2 | 2.050 | 12.665 | 40.832 | 78.619 | 203 | 0.66 | 0.17 |
| Sn | 2 | 2.056 | 9.269 | 39.917 | 78.142 | 112 | 0.37 | 0.09 |
| Sn | 2 | 2.076 | 12.330 | 40.712 | 78.554 | 190 | 0.62 | 0.16 |
| I | 2 | 3.087 | 5.959 | 39.128 | 77.732 | 35 | 0.11 | 0.03 |
| I | 2 | 3.000 | 6.931 | 39.255 | 77.796 | 48 | 0.14 | 0.04 |

### Limits

As a test, six supercells were drawn from the harmonic phonons' own distribution of displacements, with zero-point motion. This is the rms force that the harmonic constants miss in them, as a share of the whole, at the first of 100, 300 and 600 K where it passes 40%. The test's supercell is smaller than the phonons', and has harmonic constants of its own. A large share need not shift an element's mean frequency much.

| T (K) | All atoms of S2 | O | Ca | Sn | I |
| --- | --- | --- | --- | --- | --- |
| 600 | 35% | 35% | 38% | 33% | 42% |

The motion is harmonic, so the peaks are symmetric. These values have no error bar of their own. With the force constants interpolated between the supercell's own wave vectors, S2 has imaginary modes down to 0.33i THz, which are left out of any sum that meets them. At q = (0, −1/5, 0) in the conventional cell's reciprocal axes, interpolation gives 0.33i THz, and a supercell that holds that wave vector gives 0.15 THz. So that mode is an artefact of the interpolation. False softness tends to overstate the atoms' thermal motion, and makes other values that hang on the lowest modes less sure. For I in S2 42% of the rms force isn't harmonic at 600 K, so that element's motion is rough from there. No separate long-range electric term is added to the phonons, so the splitting of longitudinal from transverse optical modes is missing at Γ and rough near it. A shell ends at the widest gap in its distances that begins within 1.35 times the shortest. For loose contacts a small change of structure can move that end far, so their counts and means can't be compared between polymorphs. The I–O contacts stop at 3.996 Å, and the next is at 4.296 Å.

## Optical properties of Ca2Sn5I2O6 in polymorph S2

It is one ordered structure, in space group P-1.

#### Set-up

The cell has 30 atoms, and these vectors in Å, which fix the axes x, y and z and all fractional coordinates: a₁ = (8.3357, -0.0018, -0.0030); a₂ = (-3.9298, 8.5427, -0.0241); a₃ = (-1.1410, -1.1134, 10.1663). The ground state is that of r²SCAN+rVV10 in VASP, at 600 eV on a 3×2×2 mesh, with 280 valence electrons.

```
       N       E                     dE             d eps       ncg     rms          rms(c)
DAV:   1    -0.509038513840E+03   -0.50904E+03   -0.91331E+00  4944   0.351E+01    0.378E+00
DAV:   2    -0.508991300749E+03    0.47213E-01   -0.16115E+00  5248   0.179E+01    0.271E+00
DAV:   3    -0.508970166103E+03    0.21135E-01   -0.37982E-01  5376   0.740E+00    0.233E+00
DAV:   4    -0.508992474323E+03   -0.22308E-01   -0.10890E-01  5376   0.444E+00    0.123E+00
DAV:   5    -0.508994192894E+03   -0.17186E-02   -0.73602E-02  5256   0.442E+00    0.266E-01
DAV:   6    -0.508995680888E+03   -0.14880E-02   -0.25057E-02  5216   0.181E+00    0.317E-01
DAV:   7    -0.508995663266E+03    0.17622E-04   -0.41605E-03  5184   0.564E-01    0.244E-01
DAV:   8    -0.508995337684E+03    0.32558E-03   -0.82037E-04  4920   0.406E-01    0.166E-01
DAV:   9    -0.508994915981E+03    0.42170E-03   -0.18224E-03  4256   0.410E-01    0.585E-02
DAV:  10    -0.508994696879E+03    0.21910E-03   -0.51951E-04  4344   0.237E-01    0.566E-02
DAV:  11    -0.508994699666E+03   -0.27873E-05   -0.17394E-04  3752   0.120E-01    0.272E-02
DAV:  12    -0.508994652595E+03    0.47071E-04   -0.28606E-05  2408   0.740E-02    0.152E-02
DAV:  13    -0.508994603950E+03    0.48645E-04   -0.45811E-05  3056   0.778E-02    0.139E-02
DAV:  14    -0.508994599467E+03    0.44824E-05   -0.72649E-06  2088   0.683E-02
   1 F= -.50899460E+03 E0= -.50899460E+03  d E =-.228911E-32
```

Its density was then held while many empty bands were found on other meshes. ε₂ is the sum of the squared dipoles of all the vertical transitions at each energy, integrated by tetrahedra, and ε₁ follows from it by the Kramers–Kronig relation. This treats electrons and holes as independent, so it has no excitons, no local fields and no transitions that need a phonon. These are the optical run's main settings.

```
ENCUT = 600
NBANDS = 348
ISMEAR = -5
SIGMA = 0.03
METAGGA = R2SCAN
LUSE_VDW = True
BPARAM = 11.95
CPARAM = 0.0093
ICHARG = 11
LOPTICS = True
OMEGAMAX = 120
NEDOS = 12001
CSHIFT = 1e-06
```

#### Convergence

On the 3×2×2 mesh VASP's real part begins with the static tensor:

```
  frequency dependent      REAL DIELECTRIC FUNCTION (independent particle, no local field effects) density-density
     E(ev)        X           Y           Z          XY          YZ          ZX
    0.000000    5.825214    4.637229    5.354152   -0.288644   -0.164707    0.213162
```

On the 4×3×3 mesh VASP's real part begins with the static tensor:

```
  frequency dependent      REAL DIELECTRIC FUNCTION (independent particle, no local field effects) density-density
     E(ev)        X           Y           Z          XY          YZ          ZX
    0.000000    5.821479    4.624307    5.311742   -0.286136   -0.160879    0.215868
```

| Mesh | Distinct points | Bands | Complete to (eV) | Least direct gap (eV) | ε₁(0) along x | Along y | Along z | Mean |
| --- | --- | --- | --- | --- | --- | --- | --- | --- |
| 3×2×2 | 8 | 352 | 23.48 | 2.052 | 5.825 | 4.637 | 5.354 | 5.272 |
| 4×3×3 | 19 | 352 | 23.5 | 2.061 | 5.822 | 4.624 | 5.312 | 5.253 |

A run is complete up to its top band's lowest level, measured from the valence top. VASP rounds the number of bands up to suit its processors, so two meshes can have unlike numbers. The finer mesh is the one used from here on. As a check, the static limit was also summed directly from the dipoles at the mesh's points, as ε = 1 + (8π e²/V) Σ w r²/ΔE, where r² is the squared dipole as a mean over x, y and z, with e² = 14.400 eV Å, V = 723.60 Å³ and w each point's weight with its spins. That gives 5.263, against 5.253 from VASP. Up to 21 eV, where both runs are complete, this sum is 5.177 on the coarser mesh and 5.148 on the finer. The table shows how this sum and the oscillator strengths build up with the transitions' energy.

| Up to (eV) | ε₁(0) so far | Electrons' worth of strength |
| --- | --- | --- |
| 3 | 1.370 | 1.41 |
| 4 | 2.312 | 7.41 |
| 5 | 2.976 | 14.43 |
| 6 | 3.500 | 22.78 |
| 7 | 3.931 | 32.28 |
| 8 | 4.269 | 42.18 |
| 9 | 4.488 | 50.43 |
| 10 | 4.651 | 58.14 |
| 12 | 4.881 | 72.59 |
| 14 | 5.000 | 83.00 |
| 16 | 5.067 | 90.81 |
| 18 | 5.108 | 97.00 |
| 20 | 5.137 | 102.39 |
| 22 | 5.157 | 107.02 |
| 24 | 5.173 | 111.42 |
| 26 | 5.191 | 117.20 |
| 28 | 5.219 | 128.04 |
| 30 | 5.234 | 134.74 |
| all | 5.263 | 155.45 |

A complete set of bands would give about the cell's 280 electrons, so 125 are missing, all in transitions above 23.5 eV. One electron's strength at the energy ΔE adds (4π e² ħ²/mV)/ΔE² = 1.91 eV²/ΔE² to the static permittivity. So the permittivity here is too low, by at most 125 × 1.91/23.5² = 0.43, and by less as far as those transitions lie higher.

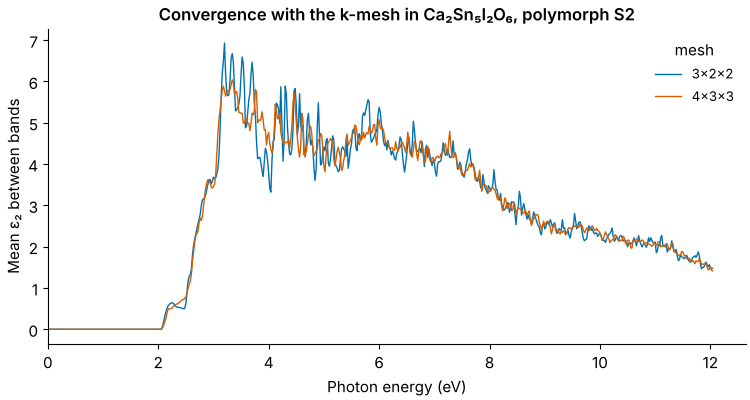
The mean ε₂ of transitions between bands on each k-mesh, as calculated, with no shift and no further smoothing.

#### The gap

The band edges were sought on the finer mesh and in a further run at the held density, at Γ and at the band edges' own points. These are VASP's levels in eV round the gap, where the edges and the least direct gap lie.

```
 k-point     2 :       0.0000   -0.5000    0.0000
  band No.  band energies     occupation
    139       2.5587      2.00000
    140       2.7915      2.00000
    141       4.8433      0.00000
    142       5.0937      0.00000
 k-point     3 :       0.0000    0.0000    0.0000
  band No.  band energies     occupation
    139       2.6245      2.00000
    140       2.6908      2.00000
    141       4.7821      0.00000
    142       5.1080      0.00000
```

So r²SCAN+rVV10 has the valence top at (0, -0.5, 0) and the conduction bottom at Γ, and its gap is 4.7821 − 2.7915 = 1.991 eV. The least direct gap is 2.052 eV, at (0, -0.5, 0).

A semilocal functional tends to make gaps too narrow, so the levels were calculated again in the hybrid HSE06. A gap needs fewer k-points than a spectrum does. It was run at 500 eV on a 2×2×2 mesh, with the band edges' own points added at no weight where the mesh lacks them. r²SCAN was run first with the same settings and no rVV10, to give the starting orbitals and a gap to compare with.

```
 k-point     3 :       0.0000    0.5000    0.0000
  band No.  band energies     occupation
    139       2.5764      2.00000
    140       2.8043      2.00000
    141       4.8950      0.00000
    142       5.1378      0.00000
 k-point     1 :       0.0000    0.0000    0.0000
  band No.  band energies     occupation
    139       2.6389      2.00000
    140       2.7053      2.00000
    141       4.8334      0.00000
    142       5.1536      0.00000
```

Its gap is 4.8334 − 2.8043 = 2.029 eV, and its least direct gap among these few points 2.091 eV. The hybrid then took these settings and cycles.

```
ENCUT = 500
NBANDS = 160
GGA = PE
LHFCALC = True
HFSCREEN = 0.20787
PRECFOCK = Fast
```

```
       N       E                     dE             d eps       ncg     rms          rms(c)
DAV:   1    -0.216865440989E+03   -0.21687E+03   -0.90040E+00  4660   0.264E+01    0.165E+00
DAV:   2    -0.217010625563E+03   -0.14518E+00   -0.99761E-01  5064   0.746E+00    0.180E+00
DAV:   3    -0.217028575359E+03   -0.17950E-01   -0.97217E-02  4756   0.206E+00    0.154E+00
DAV:   4    -0.217034784050E+03   -0.62087E-02   -0.23235E-02  3600   0.137E+00    0.117E+00
DAV:   5    -0.217037288164E+03   -0.25041E-02   -0.55154E-03  2912   0.702E-01    0.883E-01
DAV:   6    -0.217038460415E+03   -0.11723E-02   -0.15991E-03  2048   0.617E-01    0.668E-01
DAV:   7    -0.217039136947E+03   -0.67653E-03   -0.17505E-03  1948   0.526E-01    0.500E-01
DAV:   8    -0.217039559101E+03   -0.42215E-03   -0.10134E-03  1736   0.538E-01    0.374E-01
DAV:   9    -0.217039894869E+03   -0.33577E-03   -0.15444E-03  1792   0.477E-01    0.278E-01
DAV:  10    -0.217040100873E+03   -0.20600E-03   -0.66519E-04  1576   0.499E-01
   1 F= -.21704010E+03 E0= -.21704010E+03  d E =-.207183E-30
```

These are its levels at every point that was run.

```
 k-point     1 :       0.0000    0.0000    0.0000
  band No.  band energies     occupation
    139       2.3734      2.00000
    140       2.4387      2.00000
    141       4.9767      0.00000
    142       5.3167      0.00000
 k-point     2 :       0.5000    0.0000    0.0000
  band No.  band energies     occupation
    139       2.1989      2.00000
    140       2.2581      2.00000
    141       5.0872      0.00000
    142       5.2672      0.00000
 k-point     3 :       0.0000    0.5000    0.0000
  band No.  band energies     occupation
    139       2.2902      2.00000
    140       2.5375      2.00000
    141       5.0525      0.00000
    142       5.2886      0.00000
 k-point     4 :       0.5000    0.5000    0.0000
  band No.  band energies     occupation
    139       2.0819      2.00000
    140       2.3723      2.00000
    141       5.0875      0.00000
    142       5.2725      0.00000
 k-point     5 :       0.0000    0.0000    0.5000
  band No.  band energies     occupation
    139       2.3702      2.00000
    140       2.4298      2.00000
    141       5.0372      0.00000
    142       5.6233      0.00000
 k-point     6 :       0.5000    0.0000    0.5000
  band No.  band energies     occupation
    139       2.1468      2.00000
    140       2.2629      2.00000
    141       5.4207      0.00000
    142       5.8557      0.00000
 k-point     7 :       0.0000    0.5000    0.5000
  band No.  band energies     occupation
    139       2.2674      2.00000
    140       2.5195      2.00000
    141       5.2960      0.00000
    142       5.3263      0.00000
 k-point     8 :       0.5000    0.5000    0.5000
  band No.  band energies     occupation
    139       2.2226      2.00000
    140       2.2891      2.00000
    141       5.4328      0.00000
    142       5.5864      0.00000
```

The valence top lies at (0, 0.5, 0) and the conduction bottom at Γ, so the gap is 4.9767 − 2.5375 = 2.439 eV. Among these points the least direct gap is 2.515 eV, at (0, 0.5, 0). At the same settings the hybrid thus changes the gap by +0.410 eV. Those settings, with no rVV10, a lower cutoff and fewer points, take the gap from r²SCAN+rVV10's 1.991 to 2.029 eV, which no error bar here covers. Against the gap of the spectrum's own bands, HSE06's lies 2.4392 − 1.9906 = 0.4486 eV higher. Moving all their empty levels up by that puts their least direct gap at 2.052 + 0.449 = 2.50 eV.

For an error bar both were run again on a 2×2×1 mesh. First r²SCAN, then HSE06:

```
 k-point     3 :       0.0000    0.5000    0.0000
  band No.  band energies     occupation
    139       2.5721      2.00000
    140       2.8026      2.00000
    141       4.9042      0.00000
    142       5.1489      0.00000
 k-point     1 :       0.0000    0.0000    0.0000
  band No.  band energies     occupation
    139       2.6351      2.00000
    140       2.7030      2.00000
    141       4.8431      0.00000
    142       5.1655      0.00000
```

```
 k-point     3 :       0.0000    0.5000    0.0000
  band No.  band energies     occupation
    139       2.2857      2.00000
    140       2.5301      2.00000
    141       5.0797      0.00000
    142       5.3137      0.00000
 k-point     1 :       0.0000    0.0000    0.0000
  band No.  band energies     occupation
    139       2.3687      2.00000
    140       2.4322      2.00000
    141       5.0028      0.00000
    142       5.3475      0.00000
```

Here the gaps are 4.8431 − 2.8026 = 2.040 eV and 5.0028 − 2.5301 = 2.473 eV, so the hybrid's change is +0.432 eV. HSE06's gaps on the two meshes differ by |2.4392 − 2.4727| = 0.0335 eV.

Heavy atoms' orbitals make up part of the band edges, so r²SCAN was also run with spinors and spin–orbit coupling, self-consistently on a 2×2×1 mesh with the band edges' own points added. Without the coupling it gave edges that are already printed above. These are the edges with it, where each level holds one electron.

```
 k-point     3 :       0.0000    0.5000    0.0000
  band No.  band energies     occupation
    277       2.5959      1.00000
    278       2.5959      1.00000
    279       2.8225      1.00000
    280       2.8225      1.00000
    281       4.8951      0.00000
    282       4.8951      0.00000
    283       5.1289      0.00000
    284       5.1289      0.00000
 k-point     1 :       0.0000    0.0000    0.0000
  band No.  band energies     occupation
    277       2.6635      1.00000
    278       2.6635      1.00000
    279       2.7411      1.00000
    280       2.7411      1.00000
    281       4.8343      0.00000
    282       4.8343      0.00000
    283       5.1500      0.00000
    284       5.1500      0.00000
```

The gap goes from 4.8431 − 2.8026 = 2.040 eV to 4.8343 − 2.8225 = 2.012 eV, a change of -0.029 eV. Added to HSE06's gap, that gives 2.41 eV. The spectrum below leaves the coupling out.

#### Which transitions are allowed

A transition's oscillator strength along an axis is f = ΔE |r|² / (ħ²/2m), with r the dipole between its two states, read from VASP's file WAVEDER. It is added up over degenerate levels, for one spin. ħ²/2m is 3.810 eV Å². Here and below, physical constants are CODATA's. V1 is the highest filled band and C1 the lowest empty one. Here a transition counts as allowed if f reaches 0.05 along some axis, as forbidden if it stays under 0.001, and as weak in between. These are the lowest at the points of the further run, among those from at most the 11 highest filled bands to at most the 7 lowest empty ones, with r²SCAN+rVV10's own energies.

At (0, 0.333, 0):

| ΔE (eV) | From | To | r² along x, y, z (Å²) | f along x | f along y | f along z | Kind |
| --- | --- | --- | --- | --- | --- | --- | --- |
| 2.061 | V1 (O p 32%, Sn s 25%, I p 23% and Sn p 17%) | C1 (Sn p 53% and O p 20%) | 0.0126, 0.0002, 0.2341 | 0.0068 | 0.0001 | 0.1266 | allowed |
| 2.254 | V2 (O p 34%, Sn s 23%, Sn p 23% and I p 17%) | C1 (Sn p 53% and O p 20%) | 0.0120, 0.0006, 0.0118 | 0.0071 | 0.0004 | 0.0070 | weak |
| 2.308 | V3 (O p 38%, Sn s 22%, I p 18% and Sn p 17%) | C1 (Sn p 53% and O p 20%) | 0.0085, 0.0193, 0.0000 | 0.0051 | 0.0117 | 0.0000 | weak |
| 2.330 | V1 (O p 32%, Sn s 25%, I p 23% and Sn p 17%) | C2 (Sn p 61% and O p 15%) | 0.0273, 0.0344, 0.0862 | 0.0167 | 0.0210 | 0.0527 | allowed |
| 2.503 | V4 (O p 45%, Sn s 18%, Sn p 17% and I p 16%) | C1 (Sn p 53% and O p 20%) | 0.1040, 0.0095, 0.0084 | 0.0683 | 0.0063 | 0.0055 | allowed |
| 2.524 | V2 (O p 34%, Sn s 23%, Sn p 23% and I p 17%) | C2 (Sn p 61% and O p 15%) | 0.1966, 0.0074, 0.1533 | 0.1303 | 0.0049 | 0.1016 | allowed |
| 2.569 | V5 (O p 44%, Sn s 19%, Sn p 19% and I p 14%) | C1 (Sn p 53% and O p 20%) | 0.0173, 0.0000, 0.0451 | 0.0117 | 0.0000 | 0.0304 | weak |
| 2.578 | V3 (O p 38%, Sn s 22%, I p 18% and Sn p 17%) | C2 (Sn p 61% and O p 15%) | 0.0113, 0.1278, 0.0112 | 0.0076 | 0.0865 | 0.0076 | allowed |
| 2.596 | V1 (O p 32%, Sn s 25%, I p 23% and Sn p 17%) | C3 (Sn p 57% and O p 15%) | 2.0132, 0.0000, 0.0288 | 1.3720 | 0.0000 | 0.0196 | allowed |
| 2.745 | V6 (O p 44%, I p 18%, Sn p 17% and Sn s 16%) | C1 (Sn p 53% and O p 20%) | 0.0846, 0.0001, 0.3563 | 0.0609 | 0.0001 | 0.2567 | allowed |
| 2.773 | V4 (O p 45%, Sn s 18%, Sn p 17% and I p 16%) | C2 (Sn p 61% and O p 15%) | 0.2793, 0.0167, 0.1065 | 0.2033 | 0.0122 | 0.0775 | allowed |
| 2.790 | V2 (O p 34%, Sn s 23%, Sn p 23% and I p 17%) | C3 (Sn p 57% and O p 15%) | 0.7355, 0.0502, 0.0885 | 0.5387 | 0.0367 | 0.0648 | allowed |

At (0, -0.5, 0):

| ΔE (eV) | From | To | r² along x, y, z (Å²) | f along x | f along y | f along z | Kind |
| --- | --- | --- | --- | --- | --- | --- | --- |
| 2.052 | V1 (O p 33%, Sn s 26%, I p 20% and Sn p 17%) | C1 (Sn p 54% and O p 20%) | 0.0054, 0.0298, 0.3039 | 0.0029 | 0.0160 | 0.1637 | allowed |
| 2.285 | V2 (O p 33%, Sn s 23%, Sn p 23% and I p 17%) | C1 (Sn p 54% and O p 20%) | 0.0000, 0.0000, 0.0000 | 0.0000 | 0.0000 | 0.0000 | forbidden |
| 2.302 | V1 (O p 33%, Sn s 26%, I p 20% and Sn p 17%) | C2 (Sn p 60%, O p 15% and I p 11%) | 0.0000, 0.0000, 0.0000 | 0.0000 | 0.0000 | 0.0000 | forbidden |
| 2.365 | V3 (O p 38%, Sn s 24%, Sn p 18% and I p 14%) | C1 (Sn p 54% and O p 20%) | 0.0000, 0.0000, 0.0000 | 0.0000 | 0.0000 | 0.0000 | forbidden |
| 2.495 | V4 (O p 41%, Sn s 20%, Sn p 19% and I p 16%) | C1 (Sn p 54% and O p 20%) | 0.0477, 0.0422, 0.0188 | 0.0313 | 0.0277 | 0.0123 | weak |
| 2.535 | V2 (O p 33%, Sn s 23%, Sn p 23% and I p 17%) | C2 (Sn p 60%, O p 15% and I p 11%) | 0.2714, 0.0056, 0.2043 | 0.1806 | 0.0037 | 0.1359 | allowed |
| 2.583 | V5 (O p 56%, Sn p 15%, I p 14% and Sn s 12%) | C1 (Sn p 54% and O p 20%) | 0.0261, 0.0120, 0.0000 | 0.0177 | 0.0081 | 0.0000 | weak |
| 2.615 | V3 (O p 38%, Sn s 24%, Sn p 18% and I p 14%) | C2 (Sn p 60%, O p 15% and I p 11%) | 0.0090, 0.3446, 0.0570 | 0.0062 | 0.2366 | 0.0391 | allowed |
| 2.619 | V1 (O p 33%, Sn s 26%, I p 20% and Sn p 17%) | C3 (Sn p 58% and O p 11%) | 2.2749, 0.0067, 0.0092 | 1.5635 | 0.0046 | 0.0063 | allowed |
| 2.637 | V6 (O p 39%, Sn s 19%, I p 19% and Sn p 17%) | C1 (Sn p 54% and O p 20%) | 0.0000, 0.0000, 0.0000 | 0.0000 | 0.0000 | 0.0000 | forbidden |
| 2.698 | V1 (O p 33%, Sn s 26%, I p 20% and Sn p 17%) | C4 (Sn p 54% and O p 19%) | 0.0000, 0.0000, 0.0000 | 0.0000 | 0.0000 | 0.0000 | forbidden |
| 2.746 | V4 (O p 41%, Sn s 20%, Sn p 19% and I p 16%) | C2 (Sn p 60%, O p 15% and I p 11%) | 0.0000, 0.0000, 0.0000 | 0.0000 | 0.0000 | 0.0000 | forbidden |

At Γ:

| ΔE (eV) | From | To | r² along x, y, z (Å²) | f along x | f along y | f along z | Kind |
| --- | --- | --- | --- | --- | --- | --- | --- |
| 2.091 | V1 (I p 28%, O p 27%, Sn s 23% and Sn p 19%) | C1 (Sn p 51%, O p 18% and I p 10%) | 0.0401, 0.0837, 0.1457 | 0.0220 | 0.0459 | 0.0800 | allowed |
| 2.158 | V2 (I p 38%, Sn s 22%, O p 20% and Sn p 16%) | C1 (Sn p 51%, O p 18% and I p 10%) | 0.0000, 0.0000, 0.0000 | 0.0000 | 0.0000 | 0.0000 | forbidden |
| 2.241 | V3 (O p 53%, Sn s 21% and Sn p 18%) | C1 (Sn p 51%, O p 18% and I p 10%) | 0.0000, 0.0043, 0.0011 | 0.0000 | 0.0025 | 0.0007 | weak |
| 2.417 | V1 (I p 28%, O p 27%, Sn s 23% and Sn p 19%) | C2 (Sn p 64% and O p 14%) | 0.0000, 0.0000, 0.0000 | 0.0000 | 0.0000 | 0.0000 | forbidden |
| 2.465 | V4 (O p 43%, I p 22%, Sn s 17% and Sn p 15%) | C1 (Sn p 51%, O p 18% and I p 10%) | 0.4532, 0.0171, 0.3329 | 0.2932 | 0.0111 | 0.2154 | allowed |
| 2.483 | V2 (I p 38%, Sn s 22%, O p 20% and Sn p 16%) | C2 (Sn p 64% and O p 14%) | 0.0477, 0.0280, 0.3103 | 0.0311 | 0.0182 | 0.2023 | allowed |
| 2.567 | V3 (O p 53%, Sn s 21% and Sn p 18%) | C2 (Sn p 64% and O p 14%) | 0.0000, 0.0000, 0.0000 | 0.0000 | 0.0000 | 0.0000 | forbidden |
| 2.588 | V1 (I p 28%, O p 27%, Sn s 23% and Sn p 19%) | C3 (Sn p 56% and O p 18%) | 3.3041, 0.0192, 0.1891 | 2.2443 | 0.0131 | 0.1284 | allowed |
| 2.621 | V5 (O p 50%, Sn p 19% and Sn s 18%) | C1 (Sn p 51%, O p 18% and I p 10%) | 0.0000, 0.0000, 0.0000 | 0.0000 | 0.0000 | 0.0000 | forbidden |
| 2.654 | V2 (I p 38%, Sn s 22%, O p 20% and Sn p 16%) | C3 (Sn p 56% and O p 18%) | 0.0000, 0.0000, 0.0000 | 0.0000 | 0.0000 | 0.0000 | forbidden |
| 2.729 | V6 (O p 42%, Sn p 19%, I p 18% and Sn s 17%) | C1 (Sn p 51%, O p 18% and I p 10%) | 0.0187, 0.1210, 1.0673 | 0.0134 | 0.0867 | 0.7645 | allowed |
| 2.738 | V3 (O p 53%, Sn s 21% and Sn p 18%) | C3 (Sn p 56% and O p 18%) | 0.0022, 0.0135, 0.0163 | 0.0016 | 0.0097 | 0.0117 | weak |

The lowest transition, at (0, -0.5, 0), goes from O p 33%, Sn s 26%, I p 20% and Sn p 17% to Sn p 54% and O p 20%. It is allowed, with f = 0.164 along z.

#### The spectrum

These are rows of VASP's imaginary part, every 0.1 eV and then every 0.5, on the 4×3×3 mesh, from just under the gap, before any shift.

```
  frequency dependent IMAGINARY DIELECTRIC FUNCTION (independent particle, no local field effects) density-density
     E(ev)      X         Y         Z        XY        YZ        ZX
    1.800000    0.000000    0.000000    0.000000    0.000000    0.000000    0.000000
    1.900000    0.000000    0.000000    0.000000    0.000000    0.000000    0.000000
    2.000000    0.000000    0.000000    0.000000    0.000000    0.000000    0.000000
    2.100000    0.175654    0.025058    0.128414    0.042064   -0.012592   -0.032138
    2.200000    1.033776    0.137428    0.325053    0.235459   -0.066000   -0.101639
    2.300000    1.036605    0.216181    0.488988    0.056196   -0.057358   -0.062572
    2.400000    1.124425    0.392963    0.499072   -0.163963   -0.043848   -0.068507
    2.500000    1.232631    0.509940    0.591869   -0.276086   -0.001942   -0.149840
    2.600000    2.121587    0.670739    1.160880   -0.169360   -0.331914   -0.342772
    2.700000    4.649500    0.735581    1.568127   -0.327240   -0.433475    0.144945
    2.800000    4.638747    0.790749    2.753133   -0.419871   -0.617490    0.371615
    2.900000    5.590760    0.948900    4.346197   -0.766457   -0.677793    0.233004
    3.000000    4.868261    0.948264    4.565444   -0.778193   -0.583045   -0.113582
    3.100000    8.633832    1.335421    5.360678   -1.584009   -0.638754    0.926490
    3.200000   10.614765    1.469035    5.249765   -2.000843   -0.770316    1.134451
    3.300000    8.947907    1.888868    6.573912   -2.189998   -0.962753    1.496649
    3.400000    7.555632    1.988178    7.689313   -1.630186   -0.470916    1.380511
    3.500000    6.949341    2.333618    6.318145   -1.444582   -0.183979    1.098230
    3.600000    6.677384    3.000777    5.643239   -1.663520   -0.523636    0.837837
    3.700000    7.548324    3.309050    4.837848   -2.183457   -0.244211    0.808392
    3.800000    6.381769    3.281427    5.047454   -1.413234   -0.546120    0.852495
    3.900000    6.917027    3.522620    4.769327   -0.952628   -1.061652    1.071506
    4.000000    6.764695    3.256955    4.314952   -0.923589   -1.181360    0.794236
    4.100000    6.172697    3.867910    4.276455   -0.939522   -1.134153    0.398597
    4.200000    6.054852    4.483658    5.659881   -0.758152   -0.999067   -0.578689
    4.300000    4.909932    4.111365    4.665334   -0.161914    0.070254   -0.334150
    4.400000    4.729573    4.600262    4.758023   -0.840486    0.377826    0.529784
    4.500000    4.996433    4.543464    5.500920   -0.735900    0.293171    0.585086
    4.600000    6.211597    4.308906    5.526200   -0.046959    0.500738    0.673133
    4.700000    4.589268    3.297614    5.430699    0.358572    0.124967    0.883704
    4.800000    5.025137    3.130686    4.917420    0.717739    0.023620    0.469455
    4.900000    4.451262    4.197918    5.327709    1.064342    0.241679    0.117230
    5.000000    3.918705    3.536459    4.230475    0.806378    0.280932   -0.003712
    5.100000    4.062059    4.889597    4.786393    1.236101    0.295002   -0.044668
    5.200000    3.130489    4.380590    4.285282    0.837098    0.263465    0.108971
    5.300000    3.310378    5.131453    4.351188    0.688135   -0.478359   -0.156857
    5.400000    3.682375    5.490622    4.536120    0.396330   -0.460590   -0.007810
    5.500000    3.724248    4.924562    5.297356    0.321052   -0.568823    0.093619
    5.600000    3.816152    5.052506    5.442726    0.031852   -0.604890   -0.022038
    5.700000    4.211173    4.745596    4.841071    0.194944   -0.291446    0.014058
    5.800000    4.097172    5.362080    4.635258    0.016778   -0.131852   -0.133610
    5.900000    4.738697    5.175689    4.912422    0.219644   -0.150585   -0.315727
    6.000000    4.237583    5.952834    5.156744    0.036693    0.097777   -0.238184
    6.100000    4.405291    5.263586    4.314083    0.299400    0.051029    0.144402
    6.200000    4.518288    4.728493    3.946760    0.552345    0.128834    0.201778
    6.300000    4.661902    4.944288    4.213333    0.322212    0.178524    0.095999
    6.400000    4.273780    4.889455    4.289318    0.134491    0.279501    0.477894
    6.500000    4.000027    4.929095    4.474357    0.004386    0.585799   -0.072587
    6.600000    3.822683    4.757666    3.931632    0.046083    0.183450    0.105705
    6.700000    3.758878    4.640623    3.729621    0.159059    0.128888    0.101763
    6.800000    3.921525    5.051530    3.639465   -0.012601    0.290336    0.121651
    6.900000    3.851886    5.367313    3.457251   -0.152996   -0.032445    0.084204
    7.000000    3.681084    4.816207    3.543926   -0.074780    0.105409    0.207896
    7.100000    3.731024    5.284938    3.444665    0.253740   -0.133940    0.031422
    7.200000    3.730837    6.336263    3.534646    0.101832   -0.263400    0.108734
    7.300000    3.650725    5.848945    3.602971    0.118427   -0.286293    0.140118
    7.400000    3.484541    5.433581    3.483351    0.330013   -0.347658    0.040218
    7.500000    3.108654    4.688798    3.349532   -0.069635    0.036447    0.001153
    7.600000    3.602572    4.860071    3.149621    0.067962    0.178088   -0.093174
    7.700000    3.418061    5.226418    3.498965    0.224053    0.189763   -0.158303
    7.800000    3.059086    4.949019    2.881895    0.110921    0.318772    0.060818
    7.900000    2.774036    4.553356    3.221585    0.059174    0.358004    0.148323
    8.000000    2.734252    4.356378    3.103135    0.356299    0.029403    0.067516
    8.100000    2.676018    4.593932    2.913164    0.357787    0.292801    0.101034
    8.200000    2.574000    4.215107    2.849823    0.234413   -0.117625    0.118726
    8.300000    2.690700    3.615248    3.020384    0.106994    0.178988    0.391773
    8.400000    2.666697    3.340139    2.614244    0.044784    0.018548    0.206065
    8.500000    2.744956    3.207054    2.699155    0.102848   -0.168360    0.170727
    8.600000    3.072723    2.808584    2.637207    0.109737    0.030032    0.106600
    8.700000    2.779851    3.049231    2.648189    0.172800   -0.060017    0.084525
    8.800000    2.983655    2.873995    2.403566    0.094097    0.214036   -0.052499
    8.900000    2.572916    2.603290    2.478733    0.050422    0.229943   -0.036606
    9.000000    2.344768    2.673289    2.403851    0.029462    0.079368   -0.080081
    9.100000    2.622155    2.645032    2.186306    0.052014   -0.019271   -0.241400
    9.200000    2.442907    2.424861    2.249907    0.059744    0.024179   -0.266704
    9.300000    2.454548    2.552959    2.238830    0.154003    0.154931   -0.149363
    9.400000    2.352451    2.372674    2.196589   -0.000967    0.129389   -0.307675
    9.500000    2.460284    2.571745    2.394405   -0.111805    0.305456   -0.250977
    9.600000    2.291552    2.474388    2.641678    0.013354    0.223951   -0.265489
    9.700000    2.351987    2.227912    2.564918   -0.064794    0.214710   -0.283469
    9.800000    2.395292    2.400735    2.279772   -0.049958    0.210992   -0.162072
    9.900000    2.391308    2.197976    2.590929   -0.034477    0.272334   -0.192972
   10.000000    2.345008    2.143876    2.408526   -0.030103    0.082975   -0.156493
   10.100000    2.415447    2.376094    2.376494    0.031353    0.059841   -0.260402
   10.200000    2.095771    2.081422    2.249535   -0.089388    0.151883   -0.123545
   10.300000    2.413138    1.937636    2.415362   -0.033802    0.055921   -0.195701
   10.400000    2.111474    2.144457    2.140738   -0.006580    0.021861   -0.044919
   10.500000    2.179466    2.162643    2.139817    0.061381   -0.036106   -0.182973
   10.600000    2.298606    1.981170    2.174522    0.021275    0.034228   -0.224482
   10.700000    2.058108    2.131886    2.191141   -0.036977    0.050189   -0.163578
   10.800000    2.175138    1.878693    2.048148    0.069798    0.128804   -0.112416
   10.900000    2.083380    2.056068    2.024420    0.062234    0.146459   -0.167835
   11.000000    1.923708    2.101143    2.169262   -0.012745    0.130975   -0.004755
   11.100000    1.947006    1.877526    2.103619    0.033446    0.115161   -0.109539
   11.200000    2.139991    2.132044    2.003040   -0.018880    0.066886   -0.095010
   11.300000    2.018113    2.079939    2.162871    0.072834    0.109422   -0.139942
   11.400000    1.616683    1.859469    2.104036    0.012123    0.083616   -0.093619
   11.500000    1.738796    1.821134    1.999651    0.040582    0.049997   -0.052486
   11.600000    1.612819    1.620914    1.792498    0.004885    0.036593   -0.110521
   11.700000    1.581633    1.605091    1.714589   -0.060620    0.055605   -0.167940
   11.800000    1.696407    1.644007    1.806282    0.012797    0.003795   -0.047366
   11.900000    1.571095    1.562568    1.683970   -0.008755   -0.120870    0.026229
   12.000000    1.528965    1.490768    1.573268    0.021421    0.000740    0.047364
   12.500000    1.321829    1.241876    1.393840    0.127840   -0.024377   -0.002102
   13.000000    1.168396    1.107950    1.297868    0.054846    0.024146   -0.058236
   13.500000    1.033088    0.975586    1.086274    0.026811   -0.028390   -0.011926
   14.000000    0.856288    0.937455    0.998287    0.019491   -0.098101   -0.053215
   14.500000    0.913070    0.819215    0.957660    0.048120   -0.049512   -0.018147
   15.000000    0.785039    0.671026    0.834647   -0.007722   -0.030687    0.022586
   15.500000    0.697653    0.611093    0.749181    0.018102   -0.016407   -0.065333
   16.000000    0.694418    0.601206    0.629653    0.008896   -0.038393   -0.004625
   16.500000    0.660389    0.543828    0.590429   -0.001510   -0.051810   -0.009418
   17.000000    0.567669    0.514106    0.601443   -0.013598   -0.024118   -0.024039
   17.500000    0.525744    0.516033    0.550253    0.018093   -0.011607   -0.026655
   18.000000    0.488169    0.446126    0.496912    0.012315   -0.004451   -0.030789
   18.500000    0.463123    0.455623    0.470181    0.008780   -0.024288   -0.007694
   19.000000    0.433611    0.443790    0.450238    0.017114   -0.004336   -0.017872
   19.500000    0.392664    0.370767    0.400808    0.007001   -0.005728    0.010063
   20.000000    0.401624    0.371833    0.393701   -0.010103   -0.014579   -0.011934
   20.500000    0.340137    0.336462    0.366033    0.007665   -0.017478   -0.001471
   21.000000    0.342081    0.337846    0.343837    0.007828   -0.009082    0.012366
   21.500000    0.317238    0.300739    0.324152    0.004402   -0.003626   -0.004582
   22.000000    0.271728    0.283978    0.311337   -0.003448    0.004458   -0.002032
   22.500000    0.260433    0.279108    0.272431   -0.007894   -0.001468    0.000101
   23.000000    0.255133    0.286151    0.271279   -0.001799    0.001167    0.005603
   23.500000    0.252912    0.281391    0.268353   -0.004206    0.001515    0.002474
```

Every transition under 30 eV was moved up by the 0.449 eV that brings the gap to HSE06's, with its dipole kept, and ε₁ was found again. That takes the mean static permittivity from 5.25 to 4.91, with principal values from 4.30 to 5.54.

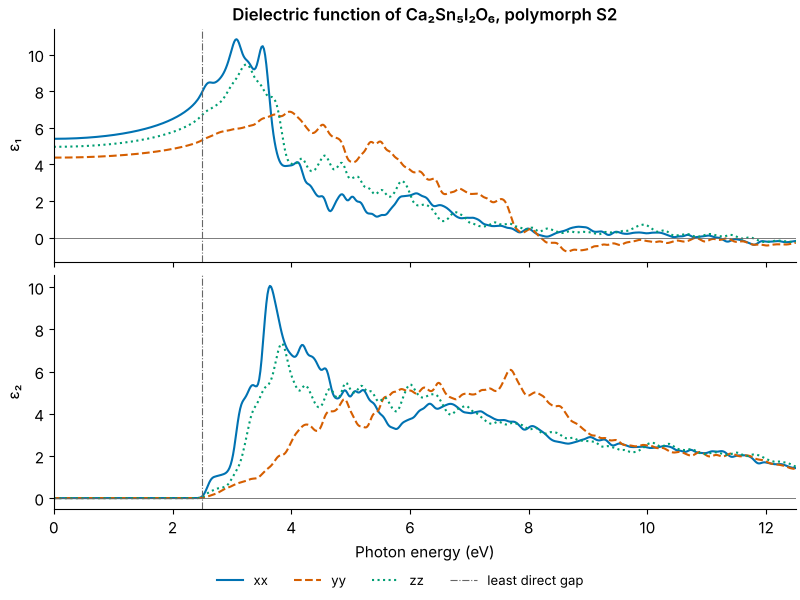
The real (top) and imaginary (bottom) diagonal parts of the dielectric tensor from independent transitions in r²SCAN+rVV10, moved up by 0.45 eV to HSE06's gap, smoothed by 0.05 eV.

The table gives the tensor that results, in the axes above, each value as a mean over 0.02 eV. The complex index is n + ik = √ε, the absorption coefficient is α = 4πk/λ, and the reflectance face on is |(√ε − 1)/(√ε + 1)|². In the table n, k and α are those of the mean of the tensor's diagonal, and R is the mean over its three principal polarisations.

| Energy (eV) | ε₁ xx | ε₁ yy | ε₁ zz | ε₁ xy | ε₁ xz | ε₁ yz | ε₂ xx | ε₂ yy | ε₂ zz | ε₂ xy | ε₂ xz | ε₂ yz | n | k | α (1/µm) | R (%) |
| --- | --- | --- | --- | --- | --- | --- | --- | --- | --- | --- | --- | --- | --- | --- | --- | --- |
| 0.0 | 5.40 | 4.37 | 4.96 | -0.25 | 0.19 | -0.14 | 0.00 | 0.00 | 0.00 | 0.00 | 0.00 | 0.00 | 2.216 | 0.000 | 0.00 | 14.2 |
| 0.5 | 5.45 | 4.39 | 5.00 | -0.25 | 0.19 | -0.14 | 0.00 | 0.00 | 0.00 | 0.00 | 0.00 | 0.00 | 2.224 | 0.000 | 0.00 | 14.4 |
| 1.0 | 5.60 | 4.47 | 5.12 | -0.27 | 0.20 | -0.15 | 0.00 | 0.00 | 0.00 | 0.00 | 0.00 | 0.00 | 2.250 | 0.000 | 0.00 | 14.7 |
| 1.5 | 5.91 | 4.61 | 5.35 | -0.30 | 0.22 | -0.17 | 0.00 | 0.00 | 0.00 | 0.00 | 0.00 | 0.00 | 2.300 | 0.000 | 0.00 | 15.4 |
| 1.6 | 5.99 | 4.65 | 5.41 | -0.31 | 0.23 | -0.18 | 0.00 | 0.00 | 0.00 | 0.00 | 0.00 | 0.00 | 2.313 | 0.000 | 0.00 | 15.6 |
| 1.7 | 6.09 | 4.69 | 5.49 | -0.32 | 0.23 | -0.19 | 0.00 | 0.00 | 0.00 | 0.00 | 0.00 | 0.00 | 2.329 | 0.000 | 0.00 | 15.8 |
| 1.8 | 6.20 | 4.73 | 5.57 | -0.34 | 0.24 | -0.19 | 0.00 | 0.00 | 0.00 | 0.00 | 0.00 | 0.00 | 2.345 | 0.000 | 0.00 | 16.1 |
| 1.9 | 6.33 | 4.79 | 5.66 | -0.35 | 0.24 | -0.20 | 0.00 | 0.00 | 0.00 | 0.00 | 0.00 | 0.00 | 2.365 | 0.000 | 0.00 | 16.3 |
| 2.0 | 6.47 | 4.84 | 5.76 | -0.36 | 0.25 | -0.21 | 0.00 | 0.00 | 0.00 | 0.00 | 0.00 | 0.00 | 2.386 | 0.000 | 0.00 | 16.6 |
| 2.1 | 6.64 | 4.91 | 5.88 | -0.38 | 0.26 | -0.23 | 0.00 | 0.00 | 0.00 | 0.00 | 0.00 | 0.00 | 2.411 | 0.000 | 0.00 | 17.0 |
| 2.2 | 6.85 | 4.98 | 6.02 | -0.40 | 0.27 | -0.24 | 0.00 | 0.00 | 0.00 | 0.00 | 0.00 | 0.00 | 2.439 | 0.000 | 0.00 | 17.4 |
| 2.3 | 7.09 | 5.07 | 6.19 | -0.42 | 0.27 | -0.26 | 0.00 | 0.00 | 0.00 | 0.00 | 0.00 | 0.00 | 2.473 | 0.000 | 0.00 | 17.8 |
| 2.4 | 7.41 | 5.17 | 6.39 | -0.44 | 0.28 | -0.28 | 0.00 | 0.00 | 0.00 | 0.00 | 0.00 | 0.00 | 2.515 | 0.000 | 0.00 | 18.4 |
| 2.5 | 7.92 | 5.31 | 6.70 | -0.44 | 0.27 | -0.32 | 0.00 | 0.00 | 0.00 | 0.00 | 0.00 | 0.00 | 2.578 | 0.000 | 0.00 | 19.2 |
| 2.6 | 8.64 | 5.49 | 6.98 | -0.45 | 0.27 | -0.37 | 0.65 | 0.09 | 0.30 | 0.15 | -0.08 | -0.05 | 2.654 | 0.065 | 1.71 | 20.2 |
| 2.7 | 8.39 | 5.61 | 7.18 | -0.78 | 0.37 | -0.36 | 1.01 | 0.16 | 0.38 | 0.18 | -0.07 | -0.06 | 2.659 | 0.097 | 2.66 | 20.4 |
| 2.8 | 8.66 | 5.77 | 7.35 | -0.91 | 0.39 | -0.38 | 1.09 | 0.31 | 0.47 | -0.07 | -0.07 | -0.06 | 2.697 | 0.115 | 3.28 | 20.9 |
| 2.9 | 9.18 | 5.83 | 7.75 | -0.86 | 0.39 | -0.45 | 1.16 | 0.48 | 0.52 | -0.25 | -0.08 | -0.01 | 2.758 | 0.130 | 3.83 | 21.6 |
| 3.0 | 10.25 | 5.91 | 8.40 | -0.78 | 0.50 | -0.71 | 1.62 | 0.55 | 0.96 | -0.22 | -0.39 | -0.15 | 2.867 | 0.183 | 5.55 | 23.0 |
| 3.1 | 11.12 | 5.94 | 8.77 | -0.99 | 0.97 | -0.61 | 3.89 | 0.71 | 1.42 | -0.22 | -0.08 | -0.41 | 2.954 | 0.340 | 10.67 | 24.3 |
| 3.2 | 9.62 | 6.00 | 9.55 | -1.06 | 0.90 | -0.61 | 4.74 | 0.80 | 2.40 | -0.38 | 0.30 | -0.54 | 2.931 | 0.451 | 14.62 | 24.6 |
| 3.3 | 9.60 | 6.13 | 9.51 | -1.23 | 0.62 | -0.39 | 5.37 | 0.92 | 3.74 | -0.64 | 0.41 | -0.76 | 2.955 | 0.565 | 18.91 | 25.4 |
| 3.4 | 8.85 | 6.18 | 8.53 | -1.16 | 0.66 | -0.21 | 5.28 | 0.90 | 4.30 | -0.74 | 0.01 | -0.58 | 2.867 | 0.609 | 20.98 | 24.9 |
| 3.5 | 11.21 | 6.53 | 8.37 | -1.60 | 1.55 | -0.27 | 6.01 | 1.09 | 4.99 | -1.12 | 0.28 | -0.57 | 3.024 | 0.666 | 23.64 | 26.6 |
| 3.6 | 9.19 | 6.56 | 7.60 | -1.18 | 1.11 | -0.25 | 10.32 | 1.39 | 5.38 | -1.89 | 1.07 | -0.69 | 2.952 | 0.965 | 35.21 | 28.0 |
| 3.7 | 5.39 | 6.75 | 7.83 | -0.61 | 0.87 | -0.12 | 9.69 | 1.63 | 5.93 | -2.04 | 1.21 | -0.90 | 2.780 | 1.035 | 38.80 | 28.1 |
| 3.8 | 3.92 | 6.55 | 6.78 | 0.26 | 0.22 | 0.45 | 8.39 | 2.16 | 7.47 | -2.12 | 1.54 | -0.80 | 2.651 | 1.132 | 43.61 | 28.4 |
| 3.9 | 3.80 | 6.74 | 4.36 | 0.27 | -0.13 | 0.35 | 7.17 | 1.99 | 7.02 | -1.57 | 1.33 | -0.45 | 2.479 | 1.088 | 43.02 | 27.0 |
| 4.0 | 3.93 | 6.86 | 4.06 | 0.10 | -0.21 | -0.11 | 6.78 | 2.61 | 5.58 | -1.49 | 0.94 | -0.41 | 2.447 | 1.019 | 41.33 | 25.6 |
| 4.1 | 4.28 | 6.51 | 3.92 | 0.19 | -0.09 | 0.14 | 6.44 | 3.14 | 5.09 | -1.75 | 0.81 | -0.45 | 2.432 | 1.005 | 41.75 | 24.8 |
| 4.2 | 3.46 | 6.34 | 4.81 | 1.00 | -0.02 | -0.35 | 7.73 | 3.55 | 5.48 | -2.35 | 1.22 | -0.52 | 2.478 | 1.127 | 47.98 | 27.0 |
| 4.3 | 3.22 | 5.91 | 3.65 | 1.41 | -0.26 | -0.19 | 6.56 | 3.48 | 5.16 | -1.14 | 0.82 | -0.84 | 2.332 | 1.086 | 47.33 | 25.4 |
| 4.4 | 2.42 | 5.75 | 3.50 | 1.24 | -0.78 | 0.13 | 6.48 | 3.08 | 4.31 | -1.15 | 1.28 | -1.02 | 2.229 | 1.037 | 46.23 | 24.4 |
| 4.5 | 2.19 | 6.16 | 4.18 | 1.08 | -0.86 | 0.56 | 5.60 | 3.10 | 4.22 | -0.88 | 0.51 | -0.97 | 2.255 | 0.955 | 43.54 | 24.1 |
| 4.6 | 1.49 | 5.77 | 4.50 | 1.32 | -1.07 | 1.07 | 6.35 | 4.10 | 5.11 | -0.87 | 0.28 | -1.04 | 2.282 | 1.136 | 52.96 | 27.2 |
| 4.7 | 1.57 | 5.49 | 3.54 | 1.51 | -0.36 | 1.46 | 4.61 | 4.03 | 5.10 | -0.53 | -0.46 | -0.20 | 2.159 | 1.061 | 50.55 | 24.9 |
| 4.8 | 2.06 | 5.44 | 3.92 | 0.86 | 0.36 | 1.16 | 4.69 | 4.34 | 4.64 | -0.24 | -0.02 | 0.38 | 2.207 | 1.032 | 50.23 | 23.3 |
| 4.9 | 2.37 | 4.89 | 4.08 | 1.17 | 0.08 | 0.56 | 5.65 | 5.23 | 5.96 | -0.89 | 0.66 | 0.37 | 2.297 | 1.222 | 60.68 | 26.4 |
| 5.0 | 2.21 | 4.20 | 3.11 | 1.82 | -0.04 | 0.54 | 4.05 | 3.87 | 4.83 | -0.64 | 0.44 | 0.51 | 2.059 | 1.032 | 52.29 | 22.7 |
| 5.1 | 1.41 | 3.99 | 3.43 | 1.74 | -0.19 | 0.10 | 4.77 | 3.30 | 4.72 | 0.15 | 0.55 | 0.27 | 2.015 | 1.057 | 54.65 | 23.0 |
| 5.2 | 1.97 | 4.61 | 2.83 | 1.60 | -0.68 | 0.06 | 5.54 | 3.57 | 5.51 | 0.69 | 1.05 | 0.24 | 2.113 | 1.153 | 60.79 | 24.2 |
| 5.3 | 1.19 | 5.22 | 2.96 | 1.28 | -0.81 | 0.27 | 4.68 | 3.22 | 4.96 | 0.79 | 0.24 | 0.20 | 2.053 | 1.044 | 56.11 | 23.2 |
| 5.4 | 1.26 | 4.95 | 2.21 | 0.84 | -0.69 | 0.23 | 4.82 | 4.36 | 4.98 | 1.14 | 0.29 | 0.27 | 2.037 | 1.159 | 63.41 | 24.0 |
| 5.5 | 1.42 | 5.64 | 2.77 | 0.71 | -0.57 | -0.02 | 3.94 | 4.41 | 4.63 | 0.98 | 0.03 | 0.62 | 2.086 | 1.037 | 57.83 | 22.3 |
| 5.6 | 1.05 | 4.51 | 2.37 | 0.12 | -0.33 | -0.15 | 3.66 | 4.89 | 5.12 | 0.96 | 0.11 | 0.26 | 1.989 | 1.145 | 65.01 | 22.9 |
| 5.7 | 1.75 | 4.61 | 2.40 | -0.02 | -0.54 | -0.62 | 3.49 | 5.34 | 4.28 | 0.77 | -0.02 | 0.00 | 2.022 | 1.080 | 62.39 | 21.7 |
| 5.8 | 2.23 | 4.43 | 2.98 | -0.11 | -0.34 | -0.25 | 3.10 | 5.01 | 3.91 | 0.51 | -0.02 | -0.16 | 2.043 | 0.981 | 57.67 | 19.9 |
| 5.9 | 2.16 | 3.85 | 2.99 | -0.07 | -0.29 | -0.07 | 3.53 | 5.07 | 4.86 | 0.18 | -0.05 | -0.62 | 2.049 | 1.095 | 65.51 | 21.8 |
| 6.0 | 2.26 | 3.92 | 2.44 | -0.08 | -0.33 | 0.18 | 3.77 | 5.23 | 5.61 | 0.25 | -0.08 | -0.49 | 2.066 | 1.179 | 71.68 | 23.4 |
| 6.1 | 2.55 | 3.63 | 1.82 | 0.05 | -0.25 | 0.50 | 3.83 | 4.85 | 4.92 | 0.15 | -0.13 | -0.52 | 1.990 | 1.139 | 70.41 | 22.5 |
| 6.2 | 2.16 | 3.69 | 1.79 | 0.02 | -0.35 | 0.56 | 4.18 | 5.23 | 4.64 | -0.07 | -0.24 | 0.00 | 1.985 | 1.179 | 74.11 | 23.3 |
| 6.3 | 2.16 | 3.03 | 1.75 | 0.29 | -0.26 | 0.47 | 4.48 | 4.98 | 4.87 | -0.07 | -0.41 | -0.15 | 1.952 | 1.223 | 78.10 | 23.8 |
| 6.4 | 1.56 | 3.31 | 1.51 | 0.12 | -0.03 | 0.49 | 4.14 | 4.60 | 4.85 | 0.16 | -0.21 | 0.00 | 1.888 | 1.199 | 77.79 | 23.3 |
| 6.5 | 1.89 | 2.61 | 0.95 | 0.39 | 0.25 | 0.40 | 4.26 | 5.60 | 4.76 | 0.22 | -0.12 | 0.13 | 1.872 | 1.301 | 85.69 | 25.0 |
| 6.6 | 1.68 | 2.39 | 0.89 | 0.34 | 0.08 | 0.34 | 4.43 | 4.90 | 4.22 | 0.31 | 0.17 | 0.15 | 1.797 | 1.256 | 84.01 | 23.9 |
| 6.7 | 1.35 | 2.51 | 1.27 | -0.01 | 0.03 | 0.31 | 4.46 | 4.79 | 3.81 | 0.43 | 0.11 | 0.18 | 1.787 | 1.218 | 82.70 | 22.9 |
| 6.8 | 1.12 | 2.70 | 1.36 | -0.18 | 0.04 | 0.35 | 4.29 | 4.48 | 4.28 | 0.23 | 0.45 | 0.23 | 1.789 | 1.215 | 83.73 | 23.0 |
| 6.9 | 1.01 | 2.39 | 1.21 | -0.19 | -0.39 | 0.34 | 4.00 | 4.98 | 4.30 | 0.06 | 0.05 | 0.47 | 1.764 | 1.255 | 87.74 | 23.8 |
| 7.0 | 0.93 | 2.25 | 0.53 | 0.03 | -0.07 | -0.24 | 4.03 | 4.96 | 4.20 | 0.00 | 0.08 | 0.38 | 1.703 | 1.290 | 91.56 | 24.5 |
| 7.1 | 1.00 | 2.35 | 0.71 | 0.02 | -0.06 | -0.16 | 4.32 | 5.03 | 4.27 | 0.02 | 0.22 | 0.03 | 1.744 | 1.301 | 93.62 | 24.8 |
| 7.2 | 0.90 | 2.37 | 0.63 | -0.06 | -0.13 | 0.03 | 4.36 | 5.35 | 3.96 | -0.06 | 0.06 | 0.31 | 1.737 | 1.311 | 95.70 | 25.0 |
| 7.3 | 0.87 | 2.43 | 0.70 | -0.06 | -0.11 | -0.22 | 3.97 | 5.12 | 3.62 | 0.04 | 0.28 | 0.07 | 1.699 | 1.246 | 92.19 | 23.5 |
| 7.4 | 0.70 | 1.88 | 0.87 | 0.15 | -0.16 | -0.06 | 3.75 | 5.08 | 3.48 | -0.15 | 0.14 | 0.26 | 1.645 | 1.248 | 93.57 | 23.2 |
| 7.5 | 0.68 | 2.12 | 0.70 | 0.32 | -0.26 | -0.32 | 3.68 | 5.12 | 3.76 | 0.11 | 0.17 | -0.06 | 1.660 | 1.261 | 95.85 | 23.9 |
| 7.6 | 0.61 | 2.13 | 0.73 | 0.11 | -0.21 | -0.22 | 3.74 | 5.63 | 3.48 | 0.12 | 0.11 | -0.42 | 1.672 | 1.280 | 98.60 | 24.1 |
| 7.7 | 0.67 | 1.35 | 0.99 | 0.21 | -0.23 | -0.02 | 3.51 | 6.21 | 3.49 | 0.08 | 0.08 | -0.34 | 1.662 | 1.325 | 103.44 | 24.5 |
| 7.8 | 0.36 | 0.56 | 0.65 | 0.13 | -0.24 | 0.15 | 3.59 | 5.48 | 3.45 | 0.23 | 0.01 | -0.30 | 1.538 | 1.357 | 107.29 | 25.5 |
| 7.9 | 0.29 | 0.25 | 0.54 | -0.11 | -0.24 | 0.49 | 3.20 | 5.07 | 3.51 | 0.13 | 0.07 | -0.11 | 1.467 | 1.338 | 107.14 | 25.3 |
| 8.0 | 0.59 | 0.52 | 0.46 | 0.14 | -0.16 | 0.39 | 3.32 | 4.85 | 3.19 | -0.07 | 0.03 | -0.06 | 1.474 | 1.284 | 104.07 | 23.9 |
| 8.1 | 0.23 | 0.35 | 0.55 | 0.27 | -0.16 | 0.29 | 3.36 | 5.10 | 3.45 | 0.05 | -0.05 | 0.26 | 1.477 | 1.344 | 110.32 | 25.5 |
| 8.2 | 0.12 | 0.04 | 0.26 | 0.07 | -0.05 | 0.27 | 3.15 | 4.69 | 3.02 | 0.16 | 0.01 | 0.28 | 1.370 | 1.320 | 109.68 | 25.4 |
| 8.3 | -0.04 | -0.52 | 0.52 | 0.11 | -0.02 | 0.05 | 2.94 | 4.42 | 3.00 | 0.06 | 0.05 | 0.27 | 1.311 | 1.317 | 110.79 | 25.5 |
| 8.4 | 0.13 | -0.38 | 0.39 | 0.32 | -0.12 | -0.10 | 2.75 | 4.39 | 3.11 | 0.15 | 0.02 | 0.13 | 1.316 | 1.298 | 110.50 | 25.0 |
| 8.5 | 0.29 | -0.23 | 0.25 | 0.09 | -0.07 | 0.11 | 2.67 | 4.47 | 3.16 | 0.35 | 0.02 | 0.21 | 1.330 | 1.291 | 111.19 | 24.6 |
| 8.6 | 0.40 | -0.71 | 0.27 | -0.04 | -0.07 | -0.10 | 2.56 | 4.03 | 2.85 | 0.36 | 0.14 | 0.09 | 1.252 | 1.256 | 109.50 | 24.1 |
| 8.7 | 0.61 | -0.69 | 0.53 | -0.17 | 0.01 | 0.18 | 2.53 | 3.57 | 2.78 | 0.08 | 0.28 | 0.08 | 1.248 | 1.186 | 104.54 | 22.6 |
| 8.8 | 0.61 | -0.57 | 0.25 | -0.08 | -0.28 | -0.01 | 2.64 | 3.65 | 2.80 | 0.09 | 0.42 | 0.22 | 1.250 | 1.211 | 108.03 | 23.1 |
| 8.9 | 0.49 | -0.73 | 0.31 | -0.05 | -0.39 | -0.06 | 2.83 | 3.44 | 2.83 | 0.13 | 0.28 | 0.02 | 1.237 | 1.227 | 110.69 | 24.1 |
| 9.0 | 0.56 | -0.67 | 0.27 | -0.05 | -0.39 | 0.16 | 2.87 | 3.17 | 2.71 | 0.08 | 0.02 | 0.04 | 1.219 | 1.196 | 109.14 | 23.8 |
| 9.1 | 0.24 | -0.43 | 0.26 | 0.00 | -0.40 | 0.04 | 2.81 | 3.02 | 2.76 | 0.12 | 0.10 | 0.05 | 1.202 | 1.191 | 109.87 | 23.5 |
| 9.2 | 0.34 | -0.57 | 0.11 | -0.14 | -0.46 | 0.25 | 2.59 | 2.72 | 2.41 | 0.13 | -0.08 | 0.02 | 1.125 | 1.143 | 106.56 | 23.4 |
| 9.3 | 0.19 | -0.41 | 0.42 | -0.11 | -0.37 | 0.07 | 2.84 | 3.01 | 2.47 | 0.11 | -0.14 | 0.27 | 1.191 | 1.163 | 109.66 | 22.9 |
| 9.4 | 0.22 | -0.20 | 0.31 | -0.11 | -0.38 | -0.06 | 2.37 | 2.68 | 2.32 | 0.00 | -0.06 | 0.12 | 1.134 | 1.084 | 103.23 | 21.1 |
| 9.5 | 0.39 | -0.38 | 0.22 | -0.05 | -0.42 | 0.02 | 2.67 | 2.82 | 2.34 | -0.03 | -0.10 | -0.04 | 1.160 | 1.125 | 108.31 | 22.2 |
| 9.6 | 0.27 | -0.27 | 0.50 | -0.04 | -0.37 | 0.13 | 2.57 | 2.48 | 2.38 | 0.09 | -0.28 | 0.00 | 1.151 | 1.075 | 104.64 | 21.0 |
| 9.7 | 0.19 | -0.30 | 0.41 | -0.04 | -0.24 | 0.21 | 2.44 | 2.53 | 2.12 | -0.04 | -0.18 | 0.03 | 1.110 | 1.064 | 104.57 | 20.7 |
| 9.8 | 0.25 | -0.20 | 0.53 | -0.13 | -0.32 | 0.13 | 2.46 | 2.48 | 2.16 | 0.05 | -0.35 | 0.17 | 1.134 | 1.044 | 103.69 | 20.2 |
| 9.9 | 0.27 | -0.09 | 0.64 | -0.15 | -0.17 | 0.18 | 2.48 | 2.57 | 2.31 | -0.08 | -0.32 | 0.24 | 1.171 | 1.047 | 105.07 | 19.7 |
| 10.0 | 0.19 | -0.19 | 0.67 | 0.00 | -0.12 | 0.07 | 2.40 | 2.47 | 2.62 | -0.17 | -0.33 | 0.13 | 1.169 | 1.068 | 108.20 | 20.4 |
| 10.1 | 0.29 | -0.28 | 0.46 | -0.07 | -0.10 | 0.09 | 2.44 | 2.52 | 2.67 | -0.03 | -0.22 | 0.29 | 1.162 | 1.094 | 111.94 | 21.1 |
| 10.2 | 0.32 | -0.12 | 0.29 | 0.07 | -0.02 | -0.02 | 2.44 | 2.39 | 2.46 | -0.23 | -0.29 | 0.30 | 1.140 | 1.065 | 110.15 | 20.2 |
| 10.3 | 0.19 | -0.32 | 0.48 | 0.12 | -0.06 | -0.02 | 2.51 | 2.37 | 2.56 | -0.04 | -0.21 | 0.27 | 1.140 | 1.087 | 113.48 | 21.1 |
| 10.4 | 0.07 | -0.24 | 0.15 | 0.04 | 0.00 | -0.19 | 2.46 | 2.18 | 2.60 | 0.08 | -0.25 | 0.21 | 1.097 | 1.100 | 115.97 | 21.8 |
| 10.5 | 0.06 | -0.09 | 0.14 | 0.02 | -0.07 | -0.10 | 2.12 | 2.12 | 2.25 | 0.01 | -0.17 | 0.09 | 1.049 | 1.031 | 109.77 | 20.3 |
| 10.6 | -0.05 | -0.24 | 0.12 | -0.01 | 0.03 | -0.05 | 2.20 | 2.17 | 2.28 | -0.08 | -0.19 | 0.14 | 1.039 | 1.066 | 114.49 | 21.5 |
| 10.7 | 0.29 | -0.19 | 0.23 | 0.04 | -0.04 | -0.17 | 2.29 | 2.04 | 2.34 | -0.03 | -0.16 | 0.05 | 1.081 | 1.029 | 111.58 | 20.0 |
| 10.8 | -0.03 | 0.05 | 0.04 | 0.09 | 0.06 | -0.08 | 2.11 | 2.09 | 2.25 | -0.06 | -0.14 | 0.05 | 1.042 | 1.032 | 112.96 | 20.4 |
| 10.9 | -0.02 | -0.17 | 0.01 | 0.13 | -0.08 | -0.07 | 2.14 | 2.23 | 2.07 | 0.02 | -0.10 | 0.01 | 1.021 | 1.051 | 116.16 | 21.4 |
| 11.0 | 0.04 | -0.29 | 0.13 | 0.04 | -0.02 | 0.01 | 2.08 | 1.93 | 2.05 | 0.05 | -0.28 | 0.07 | 0.996 | 1.015 | 113.16 | 20.7 |
| 11.1 | 0.02 | -0.03 | 0.21 | 0.08 | 0.10 | -0.01 | 2.29 | 1.97 | 2.19 | -0.03 | -0.19 | 0.10 | 1.054 | 1.021 | 114.90 | 19.9 |
| 11.2 | 0.08 | -0.19 | 0.12 | 0.10 | 0.06 | 0.02 | 2.25 | 2.03 | 2.16 | 0.09 | -0.07 | 0.08 | 1.036 | 1.035 | 117.48 | 20.7 |
| 11.3 | -0.18 | -0.04 | 0.06 | 0.03 | 0.01 | -0.02 | 2.25 | 1.95 | 2.06 | 0.14 | -0.22 | 0.10 | 1.009 | 1.035 | 118.52 | 21.0 |
| 11.4 | -0.19 | -0.08 | 0.21 | -0.08 | 0.14 | -0.01 | 1.88 | 2.18 | 2.02 | 0.04 | -0.09 | 0.11 | 1.001 | 1.011 | 116.80 | 20.4 |
| 11.5 | -0.04 | -0.23 | 0.08 | 0.05 | 0.00 | -0.08 | 2.09 | 2.04 | 2.18 | 0.03 | -0.06 | 0.13 | 1.010 | 1.041 | 121.34 | 21.2 |
| 11.6 | -0.13 | -0.16 | -0.08 | 0.02 | 0.04 | -0.08 | 2.00 | 1.99 | 2.06 | -0.04 | -0.03 | 0.16 | 0.973 | 1.036 | 121.78 | 21.6 |
| 11.7 | -0.30 | -0.30 | 0.01 | 0.07 | -0.03 | -0.08 | 1.95 | 1.97 | 1.90 | 0.01 | -0.06 | 0.10 | 0.935 | 1.036 | 122.89 | 22.4 |
| 11.8 | -0.51 | -0.41 | -0.09 | 0.04 | 0.06 | -0.11 | 1.77 | 1.84 | 2.05 | 0.09 | -0.18 | 0.00 | 0.889 | 1.062 | 127.01 | 24.5 |
| 11.9 | -0.12 | -0.34 | -0.17 | 0.06 | 0.06 | -0.12 | 1.58 | 1.80 | 2.00 | 0.00 | -0.08 | 0.06 | 0.893 | 1.005 | 121.23 | 22.2 |
| 12.0 | -0.28 | -0.46 | -0.23 | 0.02 | 0.02 | -0.09 | 1.69 | 1.75 | 1.81 | 0.11 | -0.05 | 0.07 | 0.853 | 1.025 | 124.64 | 23.9 |
| 12.1 | -0.22 | -0.37 | -0.23 | -0.01 | 0.05 | -0.09 | 1.61 | 1.61 | 1.71 | -0.05 | -0.11 | 0.09 | 0.834 | 0.987 | 120.99 | 23.1 |
| 12.2 | -0.16 | -0.35 | -0.13 | 0.09 | 0.16 | -0.12 | 1.60 | 1.59 | 1.75 | 0.04 | -0.08 | 0.03 | 0.851 | 0.968 | 119.65 | 22.1 |
| 12.3 | -0.26 | -0.35 | -0.22 | 0.05 | 0.14 | -0.17 | 1.56 | 1.50 | 1.65 | -0.01 | -0.07 | 0.01 | 0.813 | 0.968 | 120.66 | 23.1 |
| 12.4 | -0.26 | -0.37 | -0.28 | 0.08 | 0.10 | -0.02 | 1.43 | 1.34 | 1.64 | 0.02 | 0.00 | -0.03 | 0.775 | 0.950 | 119.35 | 23.7 |
| 12.5 | -0.17 | -0.27 | -0.17 | 0.08 | 0.06 | -0.06 | 1.42 | 1.36 | 1.47 | 0.05 | 0.13 | 0.05 | 0.783 | 0.904 | 114.58 | 21.9 |
| 13.0 | -0.10 | -0.19 | -0.07 | -0.01 | 0.03 | -0.02 | 1.32 | 1.24 | 1.40 | 0.08 | 0.05 | 0.01 | 0.777 | 0.849 | 111.87 | 20.0 |
| 13.5 | -0.02 | -0.22 | -0.18 | -0.03 | 0.01 | -0.02 | 1.25 | 1.14 | 1.21 | 0.07 | -0.01 | -0.02 | 0.732 | 0.821 | 112.27 | 20.4 |
| 14.0 | -0.11 | -0.03 | -0.05 | -0.03 | 0.01 | -0.08 | 0.96 | 0.95 | 1.12 | 0.04 | -0.01 | -0.03 | 0.688 | 0.733 | 104.07 | 18.8 |
| 14.5 | 0.02 | -0.08 | 0.05 | 0.01 | 0.02 | -0.01 | 0.87 | 0.91 | 1.03 | 0.03 | -0.01 | -0.08 | 0.684 | 0.686 | 100.75 | 17.4 |
| 15.0 | 0.04 | 0.02 | 0.01 | -0.01 | 0.01 | 0.00 | 0.88 | 0.81 | 0.95 | 0.03 | 0.00 | -0.03 | 0.672 | 0.656 | 99.79 | 16.7 |
| 15.5 | 0.14 | 0.11 | 0.07 | 0.01 | 0.01 | -0.03 | 0.81 | 0.71 | 0.83 | 0.00 | 0.04 | -0.04 | 0.669 | 0.586 | 91.99 | 14.5 |
| 16.0 | 0.21 | 0.18 | 0.09 | -0.02 | 0.04 | 0.00 | 0.72 | 0.61 | 0.74 | 0.04 | -0.02 | -0.01 | 0.661 | 0.523 | 84.83 | 12.8 |
| 16.5 | 0.17 | 0.17 | 0.17 | -0.04 | -0.03 | 0.00 | 0.67 | 0.57 | 0.65 | 0.00 | -0.02 | -0.03 | 0.641 | 0.491 | 82.08 | 12.6 |
| 17.0 | 0.23 | 0.28 | 0.24 | 0.01 | -0.02 | 0.02 | 0.62 | 0.55 | 0.59 | 0.01 | -0.03 | -0.03 | 0.666 | 0.440 | 75.74 | 10.3 |
| 17.5 | 0.27 | 0.34 | 0.26 | 0.00 | 0.00 | 0.02 | 0.55 | 0.50 | 0.54 | -0.02 | -0.02 | -0.01 | 0.670 | 0.398 | 70.65 | 9.1 |
| 18.0 | 0.32 | 0.36 | 0.29 | -0.01 | 0.00 | 0.01 | 0.50 | 0.48 | 0.50 | 0.01 | -0.02 | -0.01 | 0.674 | 0.365 | 66.55 | 8.2 |
| 18.5 | 0.35 | 0.41 | 0.33 | -0.02 | 0.01 | -0.02 | 0.47 | 0.43 | 0.45 | 0.01 | -0.02 | -0.04 | 0.686 | 0.325 | 60.94 | 7.0 |
| 19.0 | 0.38 | 0.42 | 0.37 | -0.01 | -0.01 | -0.01 | 0.46 | 0.48 | 0.46 | 0.02 | -0.02 | -0.03 | 0.707 | 0.331 | 63.78 | 6.5 |
| 19.5 | 0.43 | 0.45 | 0.41 | 0.00 | 0.03 | 0.02 | 0.42 | 0.43 | 0.42 | 0.01 | -0.01 | 0.00 | 0.718 | 0.297 | 58.63 | 5.5 |
| 20.0 | 0.46 | 0.49 | 0.46 | -0.02 | 0.00 | 0.00 | 0.38 | 0.41 | 0.43 | 0.00 | 0.01 | 0.00 | 0.739 | 0.274 | 55.62 | 4.7 |
| 20.5 | 0.46 | 0.51 | 0.50 | 0.00 | 0.01 | 0.01 | 0.40 | 0.38 | 0.40 | -0.01 | -0.02 | -0.01 | 0.747 | 0.262 | 54.51 | 4.3 |
| 21.0 | 0.49 | 0.53 | 0.49 | 0.01 | 0.01 | 0.02 | 0.33 | 0.33 | 0.37 | 0.02 | 0.00 | 0.00 | 0.748 | 0.230 | 48.99 | 3.8 |
| 21.5 | 0.50 | 0.54 | 0.52 | 0.00 | 0.00 | 0.02 | 0.32 | 0.31 | 0.34 | 0.00 | 0.00 | -0.01 | 0.753 | 0.216 | 47.03 | 3.5 |
| 22.0 | 0.55 | 0.59 | 0.55 | 0.00 | 0.01 | 0.00 | 0.30 | 0.30 | 0.32 | 0.00 | 0.00 | 0.00 | 0.776 | 0.197 | 43.95 | 2.8 |
| 22.5 | 0.59 | 0.63 | 0.57 | -0.01 | 0.01 | 0.00 | 0.27 | 0.28 | 0.29 | 0.00 | 0.00 | 0.01 | 0.791 | 0.177 | 40.33 | 2.3 |
| 23.0 | 0.63 | 0.66 | 0.60 | -0.01 | 0.01 | 0.00 | 0.27 | 0.29 | 0.26 | 0.00 | 0.00 | 0.00 | 0.813 | 0.168 | 39.18 | 1.9 |
| 23.5 | 0.67 | 0.71 | 0.68 | -0.01 | 0.00 | 0.00 | 0.26 | 0.29 | 0.28 | 0.00 | 0.00 | 0.00 | 0.845 | 0.163 | 38.71 | 1.5 |

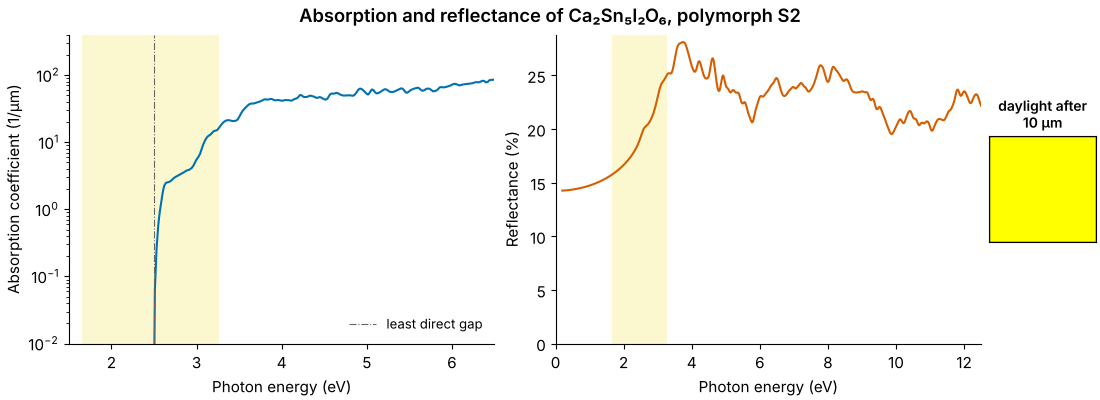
The absorption coefficient of the mean permittivity (left), and the reflectance face on as a mean over polarisations, smoothed by 0.05 eV (middle), moved up by 0.45 eV to HSE06's gap. Yellow marks the visible range. The square is the colour of daylight after 10 µm of the crystal, with no loss to reflection.

Daylight that has passed 10 µm of the crystal has the CIELAB coordinates L* 98, a* -24, b* 117, which is yellow. With no shift it has L* 47, a* 86, b* 80, which is red. Daylight and the eye are the CIE's standards, D65 and the observer of 1931.

These are the most prominent peaks of the mean ε₂ between bands below 13 eV, after smoothing by 0.1 eV. The shares are those of the transitions within 0.25 eV of each, by the shells on which they start and end.

| Energy (eV) | ε₂ | Largest shares |
| --- | --- | --- |
| 3.76 | 5.72 | O p → Sn p 20%, Sn s → Sn p 11% and I p → Sn p 11% |
| 6.38 | 4.80 | O p → Sn p 23% and I p → Sn p 11% |

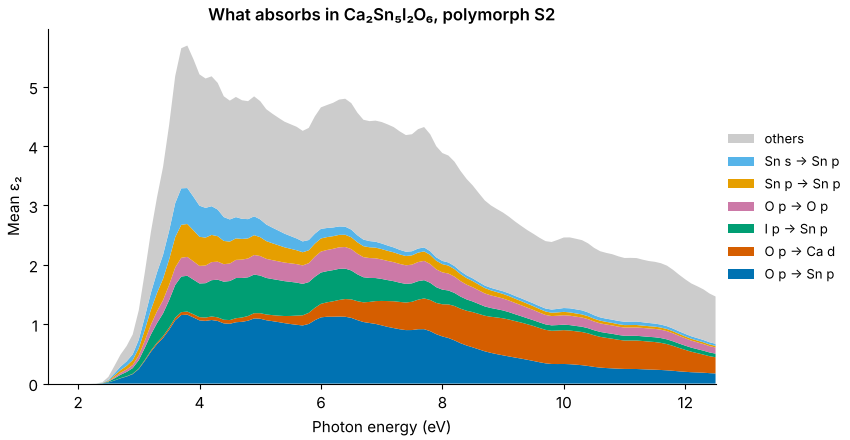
The mean ε₂, moved up by 0.45 eV to HSE06's gap, smoothed by 0.1 eV and split by the shells on which its transitions start and end. The shares are those at the coarser mesh's points, by the states' weights in the atoms' spheres.

#### Energy loss and films

A fast electron loses energy in proportion to −Im(1/ε), which peaks at a plasmon, where ε₁ passes through zero. A peak at which ε₁ stays far from zero comes from transitions between bands, and the main plasmon can lie above the range shown. Local fields, which are left out, move such peaks, and transitions above 30 eV count here only by their static part.

A free-standing film of thickness d passes the share |(1 − r²) e^(iδ) / (1 − r² e^(2iδ))|² of the light, with r = (√ε − 1)/(√ε + 1) and δ = 2π √ε d/λ. The table gives it in %, for the mean permittivity.

| Wavelength (nm) | 50 nm | 200 nm | 1000 nm |
| --- | --- | --- | --- |
| 193 | 1.5 | 0.0 | 0.0 |
| 248 | 5.9 | 0.0 | 0.0 |
| 355 | 20.4 | 0.6 | 0.0 |
| 405 | 37.2 | 12.6 | 0.0 |
| 486 | 43.8 | 67.0 | 37.4 |
| 589 | 52.1 | 54.9 | 75.9 |
| 656 | 56.5 | 52.4 | 75.0 |
| 1064 | 75.8 | 85.5 | 70.0 |
| 1550 | 86.7 | 57.0 | 91.2 |
| 2500 | 94.4 | 61.1 | 75.6 |

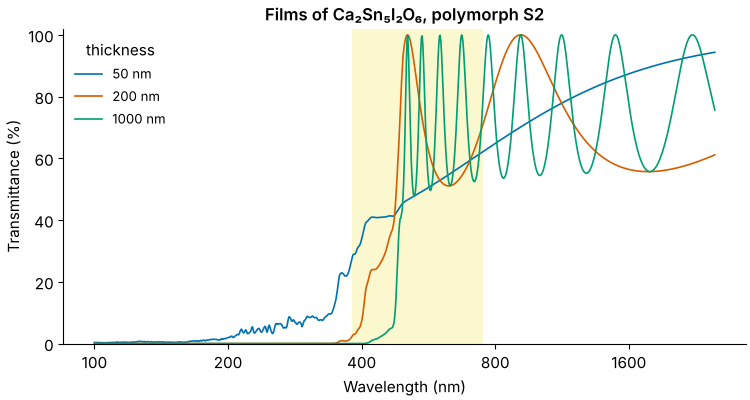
The transmittance of free-standing films of fine grains, with their interference fringes, moved up by 0.45 eV to HSE06's gap. Yellow marks the visible range.

#### Refractive index

Under the gap the principal indices are the roots of the tensor's eigenvalues, and the birefringence is the greatest less the least. The lattice's part, which lowers the index in the infrared, is left out.

| Wavelength (nm) | Least | Middle | Greatest | Mean | Birefringence |
| --- | --- | --- | --- | --- | --- |
| 589 | 2.192 | 2.412 | 2.614 | 2.406 | 0.422 |
| 656 | 2.164 | 2.362 | 2.547 | 2.357 | 0.383 |
| 1064 | 2.104 | 2.260 | 2.416 | 2.260 | 0.312 |
| 1550 | 2.087 | 2.234 | 2.381 | 2.234 | 0.294 |
| 2500 | 2.079 | 2.220 | 2.364 | 2.221 | 0.285 |
| 5000 | 2.075 | 2.214 | 2.356 | 2.215 | 0.281 |

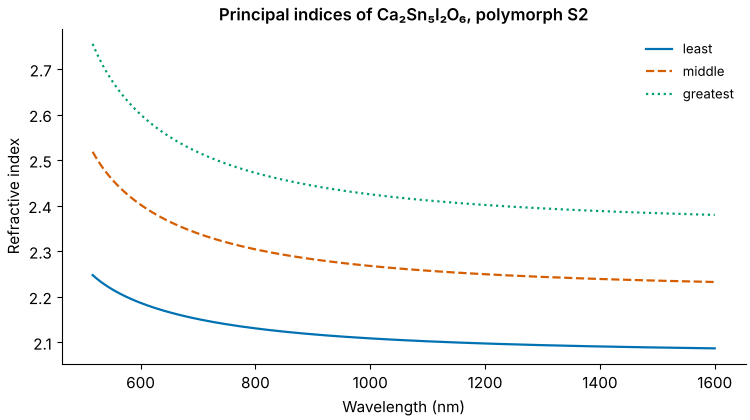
The three principal refractive indices where the crystal doesn't absorb by direct transitions, moved up by 0.45 eV to HSE06's gap. The lattice's part is left out.

Up to 1.88 eV the mean permittivity fits Sellmeier's form n² = 2.7249 + 2.1848 λ²/(λ² − 0.10110), with λ in µm, and misses by 2.9e-04 as a root mean square. From it come the group index, n − λ dn/dλ, and the dispersion of the group velocity, λ³/(2πc²) d²n/dλ². The lattice's part, which turns the dispersion negative in the infrared, is left out.

| Wavelength (nm) | Index | Group index | Dispersion (fs²/mm) |
| --- | --- | --- | --- |
| 1064 | 2.264 | 2.368 | 655 |
| 1550 | 2.237 | 2.282 | 388 |
| 2500 | 2.224 | 2.240 | 222 |

#### Excitons

The gap is indirect, so this is the exciton between the two band edges, and not the one that light makes directly. The band structure's run gave the edges' curvatures along x, y and z, as inverse masses in units of the free electron's: 0.924, 0.472, 0.168 for holes and 0.399, 0.441, 0.903 for electrons. Their means are 0.521 and 0.581, so the reduced mass is μ = 1/(0.521 + 0.581) = 0.907. With the electronic permittivity ε = 4.91, the hydrogen model binds an exciton by 13.606 eV × μ/ε² = 512 meV, at a radius of 0.529 Å × ε/μ = 2.9 Å. That radius is under 8 Å, the least at which the model is trusted here, so the number only says that the exciton is tightly bound.

#### As a solar absorber

A film of thickness d with a mirror behind it absorbs the share 1 − exp(−2αd) of each energy in the standard spectrum AM1.5G (ASTM G173, 1000 W/m²), which gives its short-circuit current J. Its dark current is taken as the emission of a perfect absorber with its gap of 2.4392 eV, without spin–orbit coupling, at 300 K: J₀ = 2πq (kT)³ (x² + 2x + 2) exp(−x)/(h³c²) = 2.62e-35 mA/cm², with q the electron's charge and x the gap over kT. So a weak edge lowers the current, and isn't allowed to raise the open-circuit voltage, V = kT ln(J/J₀ + 1)/q. The efficiency is the greatest power on the diode's curve, J × V × the fill factor, over the sunlight's. All the sunlight above the gap would give 7.0 mA/cm² and 13.7%, which is Shockley and Queisser's limit. Defects, reflection and transport are left out.

| Thickness (nm) | J (mA/cm²) | Share of the light above the gap (%) | V (V) | Fill factor | Efficiency (%) |
| --- | --- | --- | --- | --- | --- |
| 50 | 2.35 | 34 | 2.081 | 0.934 | 4.6 |
| 100 | 3.31 | 47 | 2.089 | 0.934 | 6.5 |
| 200 | 4.32 | 62 | 2.096 | 0.934 | 8.5 |
| 500 | 5.35 | 77 | 2.102 | 0.934 | 10.5 |
| 1000 | 5.71 | 82 | 2.104 | 0.934 | 11.2 |
| 2000 | 5.89 | 84 | 2.104 | 0.934 | 11.6 |
| 5000 | 6.03 | 86 | 2.105 | 0.934 | 11.9 |

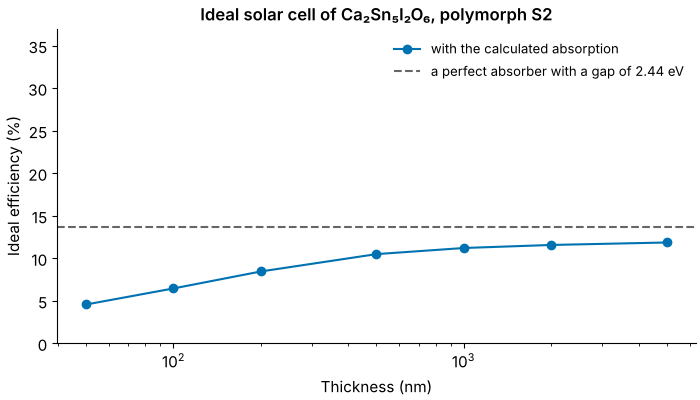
An ideal solar cell's efficiency against the film's thickness, with two passes of the light and a perfect absorber's dark current.

#### Error bars

Each value was found again from the coarser mesh's spectrum, and with the gap raised by its own error bar. Its error bar is the root of the sum of the two changes' squares. That covers the sampling of the Brillouin zone alone. The last column has each value with r²SCAN+rVV10's own gap, and so shows how much it hangs on the functional. Neither covers excitons, local fields or the lattice's motion.

|  | Finer mesh | Coarser mesh | Gap raised by its error bar | ± | With no shift |
| --- | --- | --- | --- | --- | --- |
| Mean electronic permittivity after the shift | 4.909 | 4.926 | 4.886 | 0.029 | 5.253 |
| Least principal permittivity | 4.299 | 4.308 | 4.282 | 0.019 | 4.543 |
| Greatest principal permittivity | 5.538 | 5.546 | 5.509 | 0.030 | 5.978 |
| Mean index at 589 nm | 2.4060 | 2.4125 | 2.3951 | 0.0127 | – |
| Birefringence at 589 nm without local fields | 0.4217 | 0.4201 | 0.4142 | 0.0077 | – |
| Energy at which absorption first reaches 1 per µm (eV) | 2.572 | 2.550 | 2.605 | 0.040 | 2.135 |
| Absorption 0.5 eV above the least direct gap (1/µm) | 5.56 | 6.43 | 5.62 | 0.87 | 4.69 |
| Absorption 1 eV above the least direct gap (1/µm) | 23.70 | 22.40 | 23.99 | 1.33 | 20.53 |
| Ideal solar efficiency of a 500 nm film (%) | 10.49 | 10.83 | 9.93 | 0.65 | 18.15 |
| Ideal solar efficiency of a 2 µm film (%) | 11.57 | 11.78 | 10.96 | 0.64 | 19.92 |
| Solar limit of a perfect absorber with the same gap (%) | 13.74 | 13.74 | 13.09 | 0.65 | 23.04 |
| Reflectance at 589 nm (%) | 17.01 | 17.10 | 16.85 | 0.18 | 20.28 |

The error bar of HSE06's gaps is the 0.0335 eV between its two meshes, and covers the mesh alone.

#### Limits

The least gap is 0.06 eV under the least direct one, and absorption between the two, which needs a phonon, is left out.

The shift rests on HSE06. Another hybrid can give another gap, which the error bars don't cover.

The exciton's radius is too small for the hydrogen model, so its binding is only a rough size.

Local fields differ between the axes, so they can change the birefringence by far more than its error bar here. A self-consistent response to a field includes them, and this spectrum doesn't.



Further known sources of error: the limited number of empty bands.

## Carrier masses of Ca2Sn5I2O6 (S2)

The bands are VASP's, in r²SCAN, with a Hubbard U where the polymorph has one.

The values are those of state S2, which stands for the polymorph.

### The bands

The cell, in Å, is the one relaxed in r²SCAN+rVV10, with 30 atoms. Tensors below are in its Cartesian frame, directions in square brackets are the nearest short multiples of its vectors, within 8°, and k-points are fractions of its reciprocal vectors.

```
    8.3357    -0.0018    -0.0030
   -3.9298     8.5427    -0.0241
   -1.1410    -1.1134    10.1663
```

The density was found in r²SCAN without spin–orbit coupling, in VASP, with plane waves to 500 eV on a 4×3×3 mesh. rVV10, which serves the forces, is left out.

VASP printed these iterations, with the energy, its change and the residuals:

```
       N       E                     dE             d eps       ncg     rms          rms(c)
DAV:   1    -0.527720808697E+03   -0.52772E+03   -0.83750E+01 12236   0.129E+02    0.205E+01
DAV:   2    -0.517573339917E+03    0.10147E+02   -0.28485E+01 12276   0.113E+02    0.635E+00
DAV:   3    -0.517737394901E+03   -0.16405E+00   -0.22835E+01 12628   0.601E+01    0.829E+00
DAV:   4    -0.517671341956E+03    0.66053E-01   -0.48622E+00 12612   0.323E+01    0.166E+00
DAV:   5    -0.517667612260E+03    0.37297E-02   -0.85461E-01 12692   0.133E+01    0.133E+00
DAV:   6    -0.517657769695E+03    0.98426E-02   -0.19028E-01 12692   0.561E+00    0.137E+00
DAV:   7    -0.517641904540E+03    0.15865E-01   -0.15494E-01 12644   0.483E+00    0.553E-01
DAV:   8    -0.517648222554E+03   -0.63180E-02   -0.55631E-02 12644   0.198E+00    0.626E-01
DAV:   9    -0.517652098376E+03   -0.38758E-02   -0.19843E-02  9404   0.138E+00    0.630E-01
DAV:  10    -0.517646162534E+03    0.59358E-02   -0.13738E-02 10076   0.213E+00    0.251E-01
DAV:  11    -0.517646073872E+03    0.88662E-04   -0.10180E-02  9964   0.642E-01    0.236E-01
DAV:  12    -0.517646091235E+03   -0.17363E-04   -0.11934E-03  9228   0.318E-01    0.208E-01
DAV:  13    -0.517646058936E+03    0.32298E-04   -0.90895E-05  5068   0.151E-01    0.180E-01
DAV:  14    -0.517645972259E+03    0.86678E-04   -0.25101E-04  6260   0.305E-01    0.441E-02
DAV:  15    -0.517645968792E+03    0.34670E-05   -0.13260E-04  4964   0.208E-01    0.397E-02
DAV:  16    -0.517645968351E+03    0.44075E-06   -0.70560E-05  4580   0.159E-01    0.339E-02
DAV:  17    -0.517645965482E+03    0.28683E-05   -0.63052E-05  4500   0.159E-01    0.173E-02
DAV:  18    -0.517645969525E+03   -0.40425E-05   -0.45852E-05  4484   0.134E-01
   1 F= -.51764597E+03 E0= -.51764597E+03  d E =-.186698E-29
```

Transport needs the bands' slopes within a few kT of each edge, which a uniform mesh smooths over where a valley is narrow. So the levels were found on a 6×6×4 mesh, and its spacing was then halved, up to three times, wherever a band bends sharply near an edge. That gave 335 distinct k-points, 76 of them on the uniform mesh. 9 valence and 6 conduction bands come within 1.2 eV of the edges, and BoltzTraP2 fitted each by a Fourier series that reaches 94 Å in real space. The density, the levels and the fit took 8919 s on 16 CPUs (AMD EPYC).

These are the levels in eV that VASP returned at the 160 k-points that come nearest to either edge, with the nearest first. V1 is the highest valence level and C1 the lowest conduction level.

| k | V3 | V2 | V1 | C1 | C2 | C3 |
| --- | --- | --- | --- | --- | --- | --- |
| (0, 0.5, 0) | 2.4960 | 2.5766 | 2.8048 | 4.8963 | 5.1394 | 5.4541 |
| (0, 0, 0) | 2.5624 | 2.6394 | 2.7058 | 4.8351 | 5.1548 | 5.3203 |
| (0, 0.5, 0.125) | 2.5027 | 2.5745 | 2.8013 | 4.9415 | 5.1548 | 5.4340 |
| (0, 0.083, 0) | 2.5638 | 2.6308 | 2.7148 | 4.8391 | 5.1541 | 5.3271 |
| (0.083, 0, 0) | 2.5547 | 2.5731 | 2.7238 | 4.8401 | 5.1516 | 5.3563 |
| (0, 0.417, 0) | 2.5110 | 2.5813 | 2.7982 | 4.8921 | 5.1404 | 5.4353 |
| (0, 0.417, 0.125) | 2.5159 | 2.5793 | 2.7957 | 4.9123 | 5.1985 | 5.3947 |
| (0, 0.083, 0.125) | 2.5622 | 2.6342 | 2.7188 | 4.8433 | 5.2346 | 5.3312 |
| (0.083, −0.083, 0) | 2.5489 | 2.6055 | 2.7012 | 4.8437 | 5.1453 | 5.3598 |
| (0, 0.417, −0.125) | 2.5156 | 2.5792 | 2.7947 | 4.9650 | 5.1146 | 5.4567 |
| (0.083, 0.083, 0) | 2.5340 | 2.5756 | 2.7420 | 4.8446 | 5.1569 | 5.3633 |
| (0, 0.5, 0.25) | 2.5175 | 2.5693 | 2.7933 | 5.0470 | 5.1720 | 5.4112 |
| (0.083, 0.417, 0) | 2.4713 | 2.5603 | 2.7933 | 4.8963 | 5.1408 | 5.4518 |
| (0, 0.167, 0.125) | 2.5623 | 2.6197 | 2.7394 | 4.8453 | 5.2539 | 5.3268 |
| (0.083, 0.083, 0.125) | 2.5410 | 2.5732 | 2.7477 | 4.8461 | 5.2238 | 5.3531 |
| (0.083, 0.417, 0.125) | 2.4909 | 2.5528 | 2.7918 | 4.9293 | 5.1792 | 5.3898 |
| (0, 0.417, 0.25) | 2.5280 | 2.5755 | 2.7886 | 4.9945 | 5.2372 | 5.3897 |
| (0, 0.167, 0) | 2.5648 | 2.6146 | 2.7344 | 4.8501 | 5.1518 | 5.3462 |
| (0, 0.417, −0.25) | 2.5271 | 2.5728 | 2.7877 | 5.0917 | 5.1157 | 5.4501 |
| (0.083, 0.333, 0) | 2.4716 | 2.5743 | 2.7876 | 4.8867 | 5.1467 | 5.4216 |
| (0.083, 0.333, 0.125) | 2.4859 | 2.5680 | 2.7876 | 4.8996 | 5.2188 | 5.3616 |
| (0.083, 0.417, −0.125) | 2.4612 | 2.5646 | 2.7872 | 4.9561 | 5.1419 | 5.4874 |
| (0.083, 0.5, 0) | 2.4995 | 2.5570 | 2.7860 | 4.8985 | 5.1374 | 5.4897 |
| (0, 0.5, 0.375) | 2.5337 | 2.5632 | 2.7856 | 5.1318 | 5.1731 | 5.4279 |
| (0.083, 0, 0.125) | 2.5598 | 2.5717 | 2.7277 | 4.8529 | 5.1964 | 5.3620 |
| (0.083, 0.167, 0.125) | 2.5188 | 2.5808 | 2.7634 | 4.8533 | 5.2414 | 5.3489 |
| (0.083, −0.167, 0) | 2.5450 | 2.6422 | 2.6762 | 4.8539 | 5.1403 | 5.3746 |
| (0.083, −0.167, −0.125) | 2.5444 | 2.6435 | 2.6779 | 4.8540 | 5.2598 | 5.3665 |
| (0.083, 0.5, 0.125) | 2.5162 | 2.5488 | 2.7843 | 4.9571 | 5.1329 | 5.4417 |
| (0, 0, 0.125) | 2.5637 | 2.6399 | 2.7058 | 4.8548 | 5.2062 | 5.3453 |
| (0.083, 0.417, 0.25) | 2.5060 | 2.5475 | 2.7829 | 5.0238 | 5.2178 | 5.3628 |
| (0.167, 0, 0) | 2.4529 | 2.5725 | 2.6914 | 4.8556 | 5.1436 | 5.4592 |
| (0, 0.5, 0.5) | 2.5425 | 2.5589 | 2.7825 | 5.1464 | 5.1818 | 5.4473 |
| (0.083, 0.167, 0) | 2.5093 | 2.5855 | 2.7581 | 4.8562 | 5.1581 | 5.3787 |
| (0.083, 0.333, −0.125) | 2.4642 | 2.5784 | 2.7822 | 4.9692 | 5.1181 | 5.4749 |
| (0.083, −0.083, −0.125) | 2.5490 | 2.6066 | 2.6999 | 4.8567 | 5.2439 | 5.3714 |
| (0, 0.417, 0.375) | 2.5408 | 2.5707 | 2.7815 | 5.0588 | 5.2438 | 5.4471 |
| (0.083, 0.333, 0.25) | 2.4969 | 2.5643 | 2.7814 | 4.9768 | 5.2678 | 5.3745 |
| (0, 0.417, −0.375) | 2.5431 | 2.5647 | 2.7813 | 5.0996 | 5.2120 | 5.4435 |
| (0, 0.333, 0) | 2.5371 | 2.5913 | 2.7809 | 4.8808 | 5.1436 | 5.4046 |
| (0, 0.333, 0.125) | 2.5405 | 2.5908 | 2.7808 | 4.8835 | 5.2344 | 5.3610 |
| (0.167, −0.083, 0) | 2.4824 | 2.5657 | 2.6737 | 4.8578 | 5.1344 | 5.4580 |
| (0.083, 0.5, −0.125) | 2.4890 | 2.5618 | 2.7793 | 4.9314 | 5.1798 | 5.4890 |
| (0, 0.25, 0.125) | 2.5573 | 2.6044 | 2.7609 | 4.8597 | 5.2550 | 5.3367 |
| (0, 0.417, 0.5) | 2.5503 | 2.5630 | 2.7786 | 5.0849 | 5.2461 | 5.4686 |
| (0.083, 0.417, −0.25) | 2.4668 | 2.5635 | 2.7777 | 5.0811 | 5.1607 | 5.4879 |
| (0.167, 0.083, 0) | 2.4272 | 2.5863 | 2.7043 | 4.8610 | 5.1523 | 5.4632 |
| (0, 0.333, −0.125) | 2.5384 | 2.5884 | 2.7770 | 4.9690 | 5.0961 | 5.4478 |
| (0.083, 0.25, 0.125) | 2.4995 | 2.5801 | 2.7768 | 4.8725 | 5.2413 | 5.3503 |
| (0, 0.333, 0.25) | 2.5462 | 2.5895 | 2.7764 | 4.9467 | 5.2939 | 5.3833 |
| (0.083, −0.25, −0.125) | 2.5429 | 2.6398 | 2.6915 | 4.8629 | 5.2606 | 5.3781 |
| (0.083, 0.5, 0.25) | 2.5307 | 2.5417 | 2.7751 | 5.0716 | 5.1497 | 5.3918 |
| (0.083, 0.333, −0.25) | 2.4655 | 2.5771 | 2.7750 | 5.0818 | 5.1575 | 5.4989 |
| (0.083, 0.25, 0.25) | 2.5051 | 2.5772 | 2.7744 | 4.9360 | 5.2951 | 5.4032 |
| (0.083, 0.25, 0) | 2.4888 | 2.5857 | 2.7740 | 4.8717 | 5.1539 | 5.3987 |
| (0, 0.25, 0) | 2.5571 | 2.6015 | 2.7578 | 4.8653 | 5.1480 | 5.3736 |
| (0.083, 0.333, 0.375) | 2.4982 | 2.5647 | 2.7731 | 5.0399 | 5.3005 | 5.4526 |
| (0.083, 0.417, 0.375) | 2.5089 | 2.5487 | 2.7726 | 5.1018 | 5.2370 | 5.4027 |
| (0.167, −0.167, 0) | 2.5003 | 2.5838 | 2.6484 | 4.8663 | 5.1283 | 5.4628 |
| (0, 0.333, −0.25) | 2.5473 | 2.5810 | 2.7719 | 5.0428 | 5.1577 | 5.4844 |
| (0.167, 0.083, 0.125) | 2.4355 | 2.5832 | 2.7131 | 4.8669 | 5.2154 | 5.4319 |
| (0, 0.333, 0.375) | 2.5528 | 2.5863 | 2.7708 | 4.9939 | 5.3140 | 5.4807 |
| (0.083, −0.25, 0) | 2.5442 | 2.6368 | 2.6916 | 4.8680 | 5.1373 | 5.3995 |
| (0.083, 0.417, −0.375) | 2.4827 | 2.5590 | 2.7699 | 5.1508 | 5.2095 | 5.4700 |
| (0.083, 0.333, −0.375) | 2.4757 | 2.5724 | 2.7695 | 5.0926 | 5.2859 | 5.4918 |
| (0.167, 0, 0.125) | 2.4620 | 2.5719 | 2.6987 | 4.8690 | 5.1900 | 5.4373 |
| (0.083, 0.5, −0.25) | 2.4920 | 2.5620 | 2.7689 | 5.0318 | 5.2196 | 5.4740 |
| (0.083, 0.25, −0.125) | 2.4792 | 2.5900 | 2.7686 | 4.9575 | 5.1236 | 5.4614 |
| (0.083, 0.333, 0.5) | 2.4897 | 2.5677 | 2.7683 | 5.0726 | 5.3329 | 5.4904 |
| (0.083, 0.25, 0.375) | 2.5033 | 2.5778 | 2.7682 | 4.9876 | 5.3499 | 5.5106 |
| (0, 0.333, −0.375) | 2.5629 | 2.5708 | 2.7681 | 5.0363 | 5.2819 | 5.4929 |
| (0, 0.333, 0.5) | 2.5609 | 2.5777 | 2.7676 | 5.0178 | 5.3203 | 5.5252 |
| (0.083, 0.417, 0.5) | 2.4996 | 2.5536 | 2.7675 | 5.1343 | 5.2523 | 5.4471 |
| (0.083, 0, −0.125) | 2.5529 | 2.5744 | 2.7200 | 4.8716 | 5.2175 | 5.3890 |
| (0.167, 0.167, 0) | 2.4067 | 2.5924 | 2.7182 | 4.8726 | 5.1559 | 5.4672 |
| (0.083, −0.083, 0.125) | 2.5553 | 2.6022 | 2.7022 | 4.8732 | 5.1644 | 5.3781 |
| (0.167, −0.167, −0.125) | 2.4982 | 2.5784 | 2.6451 | 4.8736 | 5.2529 | 5.4752 |
| (0.083, 0.5, 0.375) | 2.5305 | 2.5462 | 2.7645 | 5.1588 | 5.1684 | 5.3971 |
| (0.083, −0.417, 0) | 2.5286 | 2.5726 | 2.7642 | 4.8933 | 5.1358 | 5.4689 |
| (0.083, 0.25, −0.25) | 2.4764 | 2.5893 | 2.7638 | 5.0318 | 5.2124 | 5.5088 |
| (0.083, 0.25, 0.5) | 2.4950 | 2.5807 | 2.7627 | 5.0183 | 5.3928 | 5.5650 |
| (0.083, −0.417, 0.125) | 2.5389 | 2.5661 | 2.7627 | 4.9757 | 5.0940 | 5.4868 |
| (0.083, 0.25, −0.375) | 2.4835 | 2.5850 | 2.7613 | 5.0386 | 5.3544 | 5.5349 |
| (0.167, −0.25, −0.125) | 2.5045 | 2.6111 | 2.6201 | 4.8772 | 5.2561 | 5.4770 |
| (0.083, 0.5, −0.375) | 2.5053 | 2.5591 | 2.7608 | 5.1224 | 5.2229 | 5.4781 |
| (0.167, 0.167, 0.125) | 2.4113 | 2.5890 | 2.7253 | 4.8780 | 5.2303 | 5.4232 |
| (0.167, −0.25, 0) | 2.5051 | 2.6138 | 2.6266 | 4.8780 | 5.1263 | 5.4758 |
| (0, 0.083, −0.125) | 2.5683 | 2.6275 | 2.7109 | 4.8786 | 5.1733 | 5.3679 |
| (0, 0.25, 0.25) | 2.5579 | 2.6061 | 2.7598 | 4.9093 | 5.3254 | 5.3926 |
| (0.083, 0.5, 0.5) | 2.5200 | 2.5539 | 2.7588 | 5.1559 | 5.2079 | 5.4488 |
| (0.083, 0.167, 0.375) | 2.5176 | 2.5820 | 2.7585 | 4.9480 | 5.3861 | 5.5440 |
| (0.167, −0.083, −0.125) | 2.4754 | 2.5647 | 2.6682 | 4.8802 | 5.2398 | 5.4848 |
| (0.25, 0, 0) | 2.3897 | 2.5769 | 2.6200 | 4.8802 | 5.1324 | 5.6126 |
| (0.083, −0.417, −0.125) | 2.5218 | 2.5777 | 2.7582 | 4.9049 | 5.2169 | 5.4468 |
| (0.25, −0.083, 0) | 2.4180 | 2.5606 | 2.6048 | 4.8807 | 5.1222 | 5.6115 |
| (0.083, −0.333, −0.125) | 2.5383 | 2.6082 | 2.7271 | 4.8809 | 5.2454 | 5.4060 |
| (0.083, −0.333, 0) | 2.5414 | 2.6039 | 2.7307 | 4.8822 | 5.1358 | 5.4319 |
| (0, 0.25, 0.375) | 2.5602 | 2.6046 | 2.7554 | 4.9439 | 5.3736 | 5.5062 |
| (0.083, −0.417, 0.25) | 2.5482 | 2.5627 | 2.7549 | 5.0805 | 5.1185 | 5.4583 |
| (0.167, −0.083, 0.125) | 2.4921 | 2.5659 | 2.6782 | 4.8846 | 5.1595 | 5.4450 |
| (0, 0.25, −0.125) | 2.5592 | 2.5964 | 2.7531 | 4.9455 | 5.1096 | 5.4251 |
| (0.25, 0.083, 0) | 2.3676 | 2.5941 | 2.6317 | 4.8859 | 5.1421 | 5.6051 |
| (0.083, 0.167, −0.125) | 2.4985 | 2.5901 | 2.7523 | 4.9283 | 5.1510 | 5.4405 |
| (0.167, 0.417, 0) | 2.4174 | 2.5380 | 2.7522 | 4.9041 | 5.1391 | 5.5209 |
| (0, 0.167, 0.25) | 2.5614 | 2.6224 | 2.7403 | 4.8863 | 5.3325 | 5.4104 |
| (0.083, 0.167, 0.5) | 2.5096 | 2.5859 | 2.7520 | 4.9739 | 5.4336 | 5.6379 |
| (0.25, −0.167, 0) | 2.4475 | 2.5604 | 2.5821 | 4.8865 | 5.1160 | 5.6066 |
| (0.167, 0.25, 0) | 2.3872 | 2.5829 | 2.7347 | 4.8867 | 5.1527 | 5.4726 |
| (0.167, 0.417, 0.125) | 2.4241 | 2.5393 | 2.7510 | 4.9499 | 5.1655 | 5.4377 |
| (0, 0.25, 0.5) | 2.5660 | 2.5976 | 2.7508 | 4.9636 | 5.3815 | 5.5959 |
| (0, 0, 0.25) | 2.5658 | 2.6408 | 2.7056 | 4.8878 | 5.3265 | 5.4265 |
| (0, 0.25, −0.25) | 2.5691 | 2.5873 | 2.7496 | 4.9896 | 5.2109 | 5.4874 |
| (0.167, −0.333, −0.125) | 2.5074 | 2.5744 | 2.6625 | 4.8890 | 5.2481 | 5.4932 |
| (0.083, −0.417, −0.25) | 2.5217 | 2.5799 | 2.7491 | 4.9833 | 5.2832 | 5.4451 |
| (0.167, −0.333, 0) | 2.5086 | 2.5732 | 2.6730 | 4.8896 | 5.1273 | 5.4973 |
| (0, 0.25, −0.375) | 2.5756 | 2.5848 | 2.7486 | 4.9826 | 5.3412 | 5.5512 |
| (0.167, 0.333, 0.125) | 2.3895 | 2.5611 | 2.7486 | 4.9242 | 5.2056 | 5.4114 |
| (0.167, 0.333, 0) | 2.3822 | 2.5612 | 2.7485 | 4.8983 | 5.1457 | 5.4871 |
| (0.083, −0.417, 0.375) | 2.5459 | 2.5691 | 2.7460 | 5.0809 | 5.2331 | 5.4408 |
| (0, 0, 0.5) | 2.5657 | 2.6426 | 2.7047 | 4.8939 | 5.4542 | 5.6660 |
| (0.083, 0.083, 0.375) | 2.5364 | 2.5801 | 2.7439 | 4.9228 | 5.4080 | 5.5553 |
| (0.25, −0.25, 0) | 2.4614 | 2.5489 | 2.5902 | 4.8946 | 5.1158 | 5.6033 |
| (0, 0.083, 0.375) | 2.5636 | 2.6365 | 2.7172 | 4.8956 | 5.4342 | 5.5362 |
| (0.25, 0.167, 0) | 2.3441 | 2.5943 | 2.6509 | 4.8957 | 5.1470 | 5.5904 |
| (0, 0, 0.375) | 2.5662 | 2.6420 | 2.7050 | 4.8962 | 5.4360 | 5.5520 |
| (0.083, −0.417, −0.375) | 2.5279 | 2.5794 | 2.7422 | 5.0486 | 5.2938 | 5.5042 |
| (0.167, 0.417, −0.125) | 2.4055 | 2.5417 | 2.7417 | 4.9512 | 5.1691 | 5.5765 |
| (0.083, 0.083, −0.125) | 2.5260 | 2.5797 | 2.7366 | 4.8969 | 5.1850 | 5.4141 |
| (0.167, 0, −0.125) | 2.4404 | 2.5750 | 2.6840 | 4.8973 | 5.2182 | 5.5013 |
| (0.167, 0.5, 0) | 2.4706 | 2.5226 | 2.7411 | 4.9038 | 5.1341 | 5.5656 |
| (0.083, −0.417, 0.5) | 2.5372 | 2.5761 | 2.7410 | 5.0733 | 5.2782 | 5.4909 |
| (0.25, −0.25, −0.125) | 2.4443 | 2.5471 | 2.5815 | 4.8980 | 5.2458 | 5.6285 |
| (0.167, 0.5, 0.125) | 2.4732 | 2.5272 | 2.7399 | 4.9722 | 5.1205 | 5.4938 |
| (0.167, 0.25, 0.125) | 2.3902 | 2.5812 | 2.7381 | 4.8987 | 5.2285 | 5.4117 |
| (0.167, −0.417, 0) | 2.5123 | 2.5263 | 2.7137 | 4.8987 | 5.1302 | 5.5271 |
| (0.25, 0, 0.125) | 2.3993 | 2.5765 | 2.6300 | 4.8987 | 5.1825 | 5.5690 |
| (0.167, 0.333, −0.125) | 2.3759 | 2.5638 | 2.7395 | 4.9699 | 5.1434 | 5.5527 |
| (0.25, −0.167, −0.125) | 2.4288 | 2.5533 | 2.5789 | 4.8990 | 5.2407 | 5.6399 |
| (0.25, 0.083, 0.125) | 2.3701 | 2.5900 | 2.6447 | 4.8991 | 5.2076 | 5.5605 |
| (0.167, 0.333, 0.25) | 2.3899 | 2.5628 | 2.7387 | 5.0212 | 5.2771 | 5.3878 |
| (0.083, 0.083, 0.5) | 2.5298 | 2.5847 | 2.7374 | 4.9415 | 5.4586 | 5.6750 |
| (0, 0.083, 0.5) | 2.5664 | 2.6345 | 2.7131 | 4.9016 | 5.4468 | 5.6618 |
| (0, 0.167, 0.375) | 2.5627 | 2.6220 | 2.7365 | 4.9111 | 5.4139 | 5.5228 |
| (0.25, −0.333, 0) | 2.4644 | 2.5098 | 2.6334 | 4.9021 | 5.1204 | 5.6048 |
| (0.083, −0.167, 0.125) | 2.5526 | 2.6377 | 2.6744 | 4.9037 | 5.1316 | 5.4020 |
| (0.25, −0.333, −0.125) | 2.4476 | 2.5147 | 2.6202 | 4.9042 | 5.2435 | 5.6252 |
| (0.25, 0.25, 0) | 2.3231 | 2.5760 | 2.6746 | 4.9054 | 5.1462 | 5.5793 |
| (0.167, −0.417, −0.125) | 2.5025 | 2.5355 | 2.7016 | 4.9067 | 5.2290 | 5.5245 |
| (0, 0.167, 0.5) | 2.5673 | 2.6173 | 2.7312 | 4.9247 | 5.4235 | 5.6441 |
| (0.25, −0.417, 0) | 2.4563 | 2.4772 | 2.6724 | 4.9078 | 5.1267 | 5.6129 |
| (0.333, −0.083, 0) | 2.3934 | 2.5276 | 2.5809 | 4.9084 | 5.1106 | 5.7955 |
| (0.25, −0.083, −0.125) | 2.3989 | 2.5577 | 2.5972 | 4.9086 | 5.2289 | 5.6532 |
| (0.333, 0, 0) | 2.3707 | 2.5437 | 2.5980 | 4.9089 | 5.1201 | 5.7857 |
| (0, 0.167, −0.125) | 2.5703 | 2.6079 | 2.7292 | 4.9110 | 5.1394 | 5.3963 |
| (0.167, 0.5, −0.125) | 2.4607 | 2.5289 | 2.7292 | 4.9281 | 5.2011 | 5.5706 |
| (0.083, −0.333, 0.125) | 2.5484 | 2.5985 | 2.7289 | 4.9693 | 5.0833 | 5.4630 |
| (0.25, 0.167, 0.125) | 2.3415 | 2.5926 | 2.6599 | 4.9101 | 5.2223 | 5.5387 |
| (0.25, −0.083, 0.125) | 2.4330 | 2.5634 | 2.6101 | 4.9107 | 5.1526 | 5.5705 |
| (0.167, 0.333, −0.25) | 2.3792 | 2.5654 | 2.7276 | 5.1050 | 5.1873 | 5.5665 |
| (0.167, −0.167, 0.125) | 2.5143 | 2.5812 | 2.6499 | 4.9111 | 5.1283 | 5.4592 |

BoltzTraP2 returned 2.8047 eV for the valence band's top and 4.8337 eV for the conduction band's bottom. Their difference is a gap of 2.029 eV, against 1.990 eV in the run that relaxed the cell, which had rVV10 and other settings. A semilocal gap is too narrow, and a hybrid functional widens it by mixing in exact exchange. In separate runs in our DFT code, the dielectric-dependent hybrid of r²SCAN made this state's gap 0.965 eV wider than r²SCAN did, so for transport the two sides were moved that much further apart. That matters only for carriers that heat excites across it, and leaves the masses as they are.

A series can swing between its points, so 40 further k-points beside the edges were calculated and kept out of the fit:

| k | V1 calculated | V1 fitted | C1 calculated | C1 fitted |
| --- | --- | --- | --- | --- |
| (−0.012, −0.007, 0.007) | 2.7077 | 2.7071 | 4.8355 | 4.8355 |
| (−0.009, 0.019, −0.039) | 2.7053 | 2.7057 | 4.8388 | 4.8389 |
| (0.032, −0.047, −0.024) | 2.7039 | 2.7055 | 4.8361 | 4.8362 |
| (0.059, 0.038, −0.102) | 2.7266 | 2.7251 | 4.8672 | 4.8672 |
| (−0.012, 0.159, 0.007) | 2.7244 | 2.7245 | 4.8467 | 4.8467 |
| (−0.009, 0.185, −0.039) | 2.7318 | 2.7320 | 4.8704 | 4.8710 |
| (0.032, 0.12, −0.024) | 2.7391 | 2.7378 | 4.8521 | 4.8522 |
| (0.059, 0.205, −0.102) | 2.7617 | 2.7613 | 4.9214 | 4.9222 |
| (−0.012, 0.326, 0.007) | 2.7738 | 2.7739 | 4.8768 | 4.8767 |
| (−0.009, 0.352, −0.039) | 2.7815 | 2.7816 | 4.9021 | 4.9025 |
| (0.032, 0.286, −0.024) | 2.7790 | 2.7788 | 4.8848 | 4.8855 |
| (0.059, 0.371, −0.102) | 2.7923 | 2.7923 | 4.9468 | 4.9460 |
| (−0.012, 0.326, 0.257) | 2.7694 | 2.7695 | 4.9444 | 4.9443 |
| (−0.009, 0.352, 0.211) | 2.7781 | 2.7782 | 4.9326 | 4.9331 |
| (0.032, 0.286, 0.226) | 2.7795 | 2.7794 | 4.9194 | 4.9194 |
| (0.059, 0.371, 0.148) | 2.7942 | 2.7942 | 4.9190 | 4.9192 |
| (−0.012, 0.493, 0.007) | 2.8041 | 2.8041 | 4.8962 | 4.8962 |
| (−0.009, −0.481, −0.039) | 2.8044 | 2.8044 | 4.8993 | 4.8994 |
| (0.032, 0.453, −0.024) | 2.8029 | 2.8030 | 4.8995 | 4.8991 |
| (0.059, −0.462, −0.102) | 2.7848 | 2.7848 | 4.9099 | 4.9101 |
| (−0.012, 0.493, 0.257) | 2.7917 | 2.7917 | 5.0458 | 5.0449 |
| (−0.009, −0.481, 0.211) | 2.7956 | 2.7956 | 5.0198 | 5.0218 |
| (0.032, 0.453, 0.226) | 2.7947 | 2.7946 | 5.0066 | 5.0051 |
| (0.059, −0.462, 0.148) | 2.7854 | 2.7855 | 4.9833 | 4.9850 |
| (−0.012, 0.493, −0.493) | 2.7818 | 2.7818 | 5.1447 | 5.1456 |
| (−0.009, −0.481, 0.461) | 2.7827 | 2.7827 | 5.1436 | 5.1438 |
| (0.032, 0.453, 0.476) | 2.7810 | 2.7810 | 5.1252 | 5.1301 |
| (0.059, −0.462, 0.398) | 2.7685 | 2.7685 | 5.1233 | 5.1337 |
| (0.155, −0.007, 0.007) | 2.6988 | 2.6997 | 4.8519 | 4.8519 |
| (0.158, 0.019, −0.039) | 2.6983 | 2.6985 | 4.8639 | 4.8637 |
| (0.199, −0.047, −0.024) | 2.6553 | 2.6526 | 4.8667 | 4.8665 |
| (0.226, 0.038, −0.102) | 2.6356 | 2.6303 | 4.9158 | 4.9158 |
| (0.155, 0.159, 0.007) | 2.7259 | 2.7264 | 4.8662 | 4.8661 |
| (0.158, 0.185, −0.039) | 2.7254 | 2.7257 | 4.8919 | 4.8923 |
| (0.199, 0.12, −0.024) | 2.6812 | 2.6781 | 4.8833 | 4.8833 |
| (0.226, 0.205, −0.102) | 2.6706 | 2.6692 | 4.9550 | 4.9553 |
| (0.155, −0.174, 0.007) | 2.6528 | 2.6507 | 4.8668 | 4.8668 |
| (0.158, −0.148, −0.039) | 2.6590 | 2.6598 | 4.8582 | 4.8581 |
| (0.199, −0.214, −0.024) | 2.6078 | 2.6128 | 4.8736 | 4.8734 |
| (0.226, −0.129, −0.102) | 2.6089 | 2.6042 | 4.8862 | 4.8861 |

Over all the bands, weighted by how near each level is to its edge, the root mean square miss is 1.3 meV. The series overshoots the calculated edges by 1 meV at most.

### Valleys and band edges

A valley is a minimum of a band's distance from the gap. Minima with a barrier of under 15 meV between them count as one valley, which is placed at a point of symmetry if it holds one, and its depth is that of its lowest point. These lie within 0.3 eV of their edge. Copies are those that symmetry makes, less any that are joined in that way, and more copies or bands hold more carriers at the same energy.

| Carriers | k | Depth (eV) | Copies | Bands |
| --- | --- | --- | --- | --- |
| holes | (0, 0.5, 0) | 0.000 | 1 | 1 |
| holes | (0, 0, 0.5) | 0.156 | 1 | 1 |
| holes | (0.021, −0.188, 0.278) | 0.221 | 2 | 1 |
| electrons | (0, 0, 0) | 0.000 | 1 | 1 |
| electrons | (0.146, −0.354, 0.111) | 0.246 | 2 | 1 |

The highest valence band is 0.26 eV wide among the calculated points, and the lowest conduction band 0.44 eV.

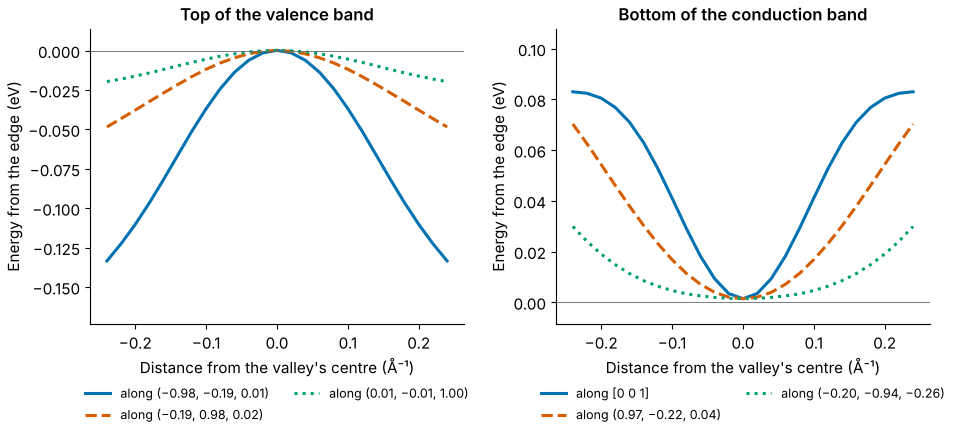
The interpolated bands of Ca2Sn5I2O6 (S2) near each edge, in r²SCAN, along the three principal axes of that side's conductivity. Thick lines are the band at the edge, and thin ones any of the next three that come into view. The two panels have their own scales.

The band at the holes' edge, in eV from that edge, through k = (0, 0.5, 0):

| Distance (Å⁻¹) | Along (−0.98, −0.19, 0.01) | Along (−0.19, 0.98, 0.02) | Along (0.01, −0.01, 1.00) |
| --- | --- | --- | --- |
| −0.24 | −0.1335 | −0.0485 | −0.0197 |
| −0.22 | −0.1226 | −0.0432 | −0.0181 |
| −0.20 | −0.1103 | −0.0378 | −0.0162 |
| −0.18 | −0.0966 | −0.0323 | −0.0142 |
| −0.16 | −0.0818 | −0.0269 | −0.0120 |
| −0.14 | −0.0664 | −0.0216 | −0.0097 |
| −0.12 | −0.0511 | −0.0165 | −0.0075 |
| −0.10 | −0.0369 | −0.0119 | −0.0055 |
| −0.08 | −0.0242 | −0.0079 | −0.0036 |
| −0.06 | −0.0138 | −0.0046 | −0.0021 |
| −0.04 | −0.0062 | −0.0021 | −0.0009 |
| −0.02 | −0.0015 | −0.0005 | −0.0002 |
| 0.00 | 0.0001 | 0.0001 | 0.0001 |
| 0.02 | −0.0015 | −0.0005 | −0.0002 |
| 0.04 | −0.0062 | −0.0021 | −0.0009 |
| 0.06 | −0.0138 | −0.0046 | −0.0021 |
| 0.08 | −0.0242 | −0.0079 | −0.0036 |
| 0.10 | −0.0369 | −0.0119 | −0.0055 |
| 0.12 | −0.0511 | −0.0165 | −0.0075 |
| 0.14 | −0.0664 | −0.0216 | −0.0097 |
| 0.16 | −0.0818 | −0.0269 | −0.0120 |
| 0.18 | −0.0966 | −0.0323 | −0.0142 |
| 0.20 | −0.1103 | −0.0378 | −0.0162 |
| 0.22 | −0.1226 | −0.0432 | −0.0181 |
| 0.24 | −0.1335 | −0.0485 | −0.0197 |

Its rise is its mean move away from the gap at ±0.04 Å⁻¹, and a parabola has m/mₑ = 3.81 eV Å² × k² over that rise. These masses are the fitted series' at this one point, and the next section's average over all the warm carriers. A rise that is smaller than the fit's miss of 1.3 meV gives only a rough one.

| Along | Rise (meV) | Mass (mₑ) |
| --- | --- | --- |
| (−0.98, −0.19, 0.01) | 6.30 | 0.97 |
| (−0.19, 0.98, 0.02) | 2.20 | 2.8 |
| (0.01, −0.01, 1.00) | 1.00 | 6.1 |

The band at the electrons' edge, in eV from that edge, through k = (0, 0, 0):

| Distance (Å⁻¹) | Along [0 0 1] | Along (0.97, −0.22, 0.04) | Along (−0.20, −0.94, −0.26) |
| --- | --- | --- | --- |
| −0.24 | 0.0830 | 0.0703 | 0.0299 |
| −0.22 | 0.0824 | 0.0625 | 0.0240 |
| −0.20 | 0.0805 | 0.0543 | 0.0190 |
| −0.18 | 0.0768 | 0.0460 | 0.0148 |
| −0.16 | 0.0710 | 0.0379 | 0.0113 |
| −0.14 | 0.0629 | 0.0302 | 0.0085 |
| −0.12 | 0.0527 | 0.0231 | 0.0063 |
| −0.10 | 0.0411 | 0.0168 | 0.0046 |
| −0.08 | 0.0292 | 0.0114 | 0.0033 |
| −0.06 | 0.0182 | 0.0071 | 0.0025 |
| −0.04 | 0.0093 | 0.0039 | 0.0019 |
| −0.02 | 0.0034 | 0.0020 | 0.0015 |
| 0.00 | 0.0014 | 0.0014 | 0.0014 |
| 0.02 | 0.0034 | 0.0020 | 0.0015 |
| 0.04 | 0.0093 | 0.0039 | 0.0019 |
| 0.06 | 0.0182 | 0.0071 | 0.0025 |
| 0.08 | 0.0292 | 0.0114 | 0.0033 |
| 0.10 | 0.0411 | 0.0168 | 0.0046 |
| 0.12 | 0.0527 | 0.0231 | 0.0063 |
| 0.14 | 0.0629 | 0.0302 | 0.0085 |
| 0.16 | 0.0710 | 0.0379 | 0.0113 |
| 0.18 | 0.0768 | 0.0460 | 0.0148 |
| 0.20 | 0.0805 | 0.0543 | 0.0190 |
| 0.22 | 0.0824 | 0.0625 | 0.0240 |
| 0.24 | 0.0830 | 0.0703 | 0.0299 |

Its rises and masses are found in the same way. A rise that is smaller than the fit's miss gives only a rough mass.

| Along | Rise (meV) | Mass (mₑ) |
| --- | --- | --- |
| [0 0 1] | 7.90 | 0.77 |
| (0.97, −0.22, 0.04) | 2.50 | 2.4 |
| (−0.20, −0.94, −0.26) | 0.50 | 12 |

### Effective masses

The mass that counts for conduction averages over every valley and band that the carriers occupy. With one time τ between collisions, σ = ne²τ/m, so the calculated σ/τ and n give the tensor 1/m without any knowledge of τ.

For holes at 300 K, BoltzTraP2 returned these densities and conductivities, with σ/τ in 10¹⁶ S/(m s):

| Fermi level into the band (eV) | Holes per cm³ | xx | xy | xz | yy | yz | zz |
| --- | --- | --- | --- | --- | --- | --- | --- |
| −0.240 | 1.31×10¹⁶ | 0.0430 | 0.0068 | −0.0004 | 0.0098 | 0.0000 | 0.0013 |
| −0.220 | 2.84×10¹⁶ | 0.0933 | 0.0148 | −0.0010 | 0.0212 | 0.0001 | 0.0028 |
| −0.200 | 6.14×10¹⁶ | 0.2022 | 0.0320 | −0.0021 | 0.0459 | 0.0002 | 0.0060 |
| −0.180 | 1.33×10¹⁷ | 0.4382 | 0.0694 | −0.0045 | 0.0995 | 0.0004 | 0.0131 |
| −0.160 | 2.89×10¹⁷ | 0.9495 | 0.1503 | −0.0097 | 0.2157 | 0.0008 | 0.0284 |
| −0.140 | 6.25×10¹⁷ | 2.0564 | 0.3253 | −0.0209 | 0.4670 | 0.0017 | 0.0615 |
| −0.120 | 1.35×10¹⁸ | 4.4494 | 0.7034 | −0.0452 | 1.0100 | 0.0037 | 0.1328 |
| −0.100 | 2.92×10¹⁸ | 9.6062 | 1.5165 | −0.0972 | 2.1786 | 0.0080 | 0.2860 |
| −0.080 | 6.28×10¹⁸ | 20.6455 | 3.2487 | −0.2069 | 4.6733 | 0.0172 | 0.6114 |
| −0.060 | 1.34×10¹⁹ | 43.9490 | 6.8690 | −0.4321 | 9.9086 | 0.0360 | 1.2869 |
| −0.040 | 2.79×10¹⁹ | 91.7712 | 14.1438 | −0.8678 | 20.5253 | 0.0725 | 2.6277 |
| −0.020 | 5.63×10¹⁹ | 184.8040 | 27.7023 | −1.6244 | 40.7196 | 0.1346 | 5.0825 |

Between those rows, the 1.0×10¹⁷ holes per cm³ of a net doping of 10¹⁷ have this σ/τ, in the same unit:

```
    0.3291     0.0521    -0.0034
    0.0521     0.0747     0.0003
   -0.0034     0.0003     0.0098
```

Dividing by ne²/mₑ = 0.2818, also in that unit, gives 1/m in 1/mₑ:

```
    1.168     0.185    -0.012
    0.185     0.265     0.001
   -0.012     0.001     0.035
```

Its principal masses are 0.83 along (0.98, 0.19, −0.01), 4.4 along (−0.19, 0.98, 0.02) and 29 along (0.01, −0.01, 1.00). The conductivity mass of grains side by side is their harmonic mean, 2.04 mₑ. The Fermi level lies 0.187 eV from the edge, inside the gap, where one parabolic band of free electrons would hold 1.78×10¹⁶ per cm³. The density-of-states mass is therefore (1.00×10¹⁷/1.78×10¹⁶)^(2/3) = 3.16 mₑ.

With four different tenths of the k-points left out of the fit, though never the two at the edges, the conductivity mass is 2.044, 2.038, 2.047 and 2.045. Its largest change, 0.0053 mₑ, is taken as the error from the sampling.

For electrons at 300 K, BoltzTraP2 returned these densities and conductivities, with σ/τ in 10¹⁶ S/(m s):

| Fermi level into the band (eV) | Electrons per cm³ | xx | xy | xz | yy | yz | zz |
| --- | --- | --- | --- | --- | --- | --- | --- |
| −0.234 | 1.31×10¹⁶ | 0.0135 | −0.0002 | −0.0033 | 0.0108 | −0.0087 | 0.0425 |
| −0.214 | 2.83×10¹⁶ | 0.0293 | −0.0004 | −0.0071 | 0.0234 | −0.0188 | 0.0922 |
| −0.194 | 6.13×10¹⁶ | 0.0634 | −0.0010 | −0.0154 | 0.0507 | −0.0408 | 0.1999 |
| −0.174 | 1.33×10¹⁷ | 0.1375 | −0.0021 | −0.0334 | 0.1099 | −0.0883 | 0.4331 |
| −0.154 | 2.88×10¹⁷ | 0.2979 | −0.0045 | −0.0723 | 0.2381 | −0.1913 | 0.9383 |
| −0.134 | 6.24×10¹⁷ | 0.6449 | −0.0097 | −0.1566 | 0.5154 | −0.4139 | 2.0317 |
| −0.114 | 1.35×10¹⁸ | 1.3945 | −0.0209 | −0.3387 | 1.1139 | −0.8939 | 4.3931 |
| −0.094 | 2.91×10¹⁸ | 3.0067 | −0.0447 | −0.7302 | 2.3993 | −1.9219 | 9.4725 |
| −0.074 | 6.24×10¹⁸ | 6.4444 | −0.0941 | −1.5647 | 5.1312 | −4.0943 | 20.3033 |
| −0.054 | 1.32×10¹⁹ | 13.6434 | −0.1922 | −3.3112 | 10.8132 | −8.5585 | 42.9875 |
| −0.034 | 2.74×10¹⁹ | 28.2022 | −0.3686 | −6.8400 | 22.1437 | −17.2383 | 88.8679 |
| −0.014 | 5.47×10¹⁹ | 55.8973 | −0.6283 | −13.5513 | 43.1122 | −32.4974 | 176.1370 |

Between those rows, the 1.0×10¹⁷ electrons per cm³ of a net doping of 10¹⁷ have this σ/τ, in the same unit:

```
    0.1034    -0.0016    -0.0251
   -0.0016     0.0827    -0.0664
   -0.0251    -0.0664     0.3258
```

Dividing by ne²/mₑ = 0.2818, also in that unit, gives 1/m in 1/mₑ:

```
    0.367    -0.006    -0.089
   -0.006     0.293    -0.236
   -0.089    -0.236     1.156
```

Its principal masses are 0.82 along [0 0 1], 2.7 along (0.97, −0.22, 0.04) and 4.4 along (0.20, 0.94, 0.26). The conductivity mass of grains side by side is their harmonic mean, 1.65 mₑ. The Fermi level lies 0.181 eV from the edge, inside the gap, where one parabolic band of free electrons would hold 2.26×10¹⁶ per cm³. The density-of-states mass is therefore (1.00×10¹⁷/2.26×10¹⁶)^(2/3) = 2.70 mₑ.

With four different tenths of the k-points left out of the fit, though never the two at the edges, the conductivity mass is 1.663, 1.659, 1.653 and 1.652. Its largest change, 0.012 mₑ, is taken as the error from the sampling. BoltzTraP2's four fits and sums, for both carriers, took 14 s on 4 CPUs (AMD EPYC).

Hotter carriers reach further from the edge, where a band is no longer a parabola and other valleys begin:

| Carriers | T (K) | Lightest | Middle | Heaviest | Conductivity mass | Density-of-states mass |
| --- | --- | --- | --- | --- | --- | --- |
| holes | 300 | 0.830 | 4.37 | 28.8 | 2.04 | 3.16 |
| holes | 600 | 1.12 | 5.56 | over 30 | 2.73 | 3.13 |
| holes | 900 | 1.57 | 7.27 | over 30 | 3.75 | 3.21 |
| electrons | 300 | 0.816 | 2.75 | 4.40 | 1.65 | 2.70 |
| electrons | 600 | 0.971 | 3.27 | 5.06 | 1.96 | 2.70 |
| electrons | 900 | 1.10 | 3.81 | 5.80 | 2.23 | 2.59 |

### The undoped crystal

A band holds carriers as N = 2(m kT/2πħ²)^(3/2) levels at its edge would, with m the density-of-states mass above. Heat then excites nᵢ = √(N_c N_v) exp(−E_g/2kT) of each kind. The gap is 2.029 + 0.965 = 2.994 eV, with the correction from the dielectric-dependent hybrid of r²SCAN, and is kept at its value for atoms at rest. Hybrids differ in how much exact exchange they mix in, and so in the gap. In the calculation of this polymorph's optics, HSE06 widens it by 2.439 − 1.991 = 0.448 eV. That would multiply nᵢ at 300 K by exp((0.965 − 0.448) eV/2kT), which is about 22000, and shows how uncertain nᵢ is.

| T (K) | N_c (per cm³) | N_v (per cm³) | E_g/2kT | nᵢ (per cm³) | Fermi level above the valence top (eV) |
| --- | --- | --- | --- | --- | --- |
| 300 | 1.11×10²⁰ | 1.41×10²⁰ | 57.91 | 8.90×10⁻⁶ | 1.500 |
| 600 | 3.15×10²⁰ | 3.93×10²⁰ | 28.95 | 9.38×10⁷ | 1.503 |
| 900 | 5.43×10²⁰ | 7.50×10²⁰ | 19.30 | 2.64×10¹² | 1.509 |

### The Hall effect

With one kind of carrier alone, a Hall measurement gives n/r in place of the carriers' density n. With one time between collisions, the factor r is 1 for a single parabolic band, and departs from it where bands are warped or where light and heavy carriers conduct together. The sums were taken on a mesh of 75×63×49. For each carrier, S is the sum of v²(−∂f/∂E) along an axis, in 1/mₑ, and A is that of the slopes times the band's curvature in the plane of two axes, in 1/mₑ². For a field along axis 3, r₃ = A₁₂/(S₁S₂), and likewise for the others. None is given where the carriers would have to move along an axis with a mass over 3, since they would hop. A time that changes with energy would raise r. The fit and these sums took 7 s on 16 CPUs (AMD EPYC).

For electrons, axes 1, 2 and 3 lie along [0 0 1], (0.97, −0.22, 0.04) and (−0.20, −0.94, −0.26).

| T (K) | Per cm³ | S₁ | S₂ | S₃ | A₂₃ | A₁₃ | A₁₂ | r₃ |
| --- | --- | --- | --- | --- | --- | --- | --- | --- |
| 300 | 10¹⁷ | 1.225 | 0.3642 | 0.2275 | 0.1157 | 0.05695 | 0.2471 | 0.55 |
| 300 | 10¹⁹ | 1.220 | 0.3630 | 0.2274 | 0.1161 | 0.05332 | 0.2398 | 0.54 |
| 300 | 10²⁰ | 1.178 | 0.3534 | 0.2261 | 0.1194 | 0.02132 | 0.1779 | 0.43 |
| 600 | 10¹⁷ | 1.019 | 0.3072 | 0.2074 | 0.1168 | −0.05248 | 0.01187 | 0.04 |
| 600 | 10¹⁹ | 1.017 | 0.3066 | 0.2071 | 0.1168 | −0.05368 | 0.009267 | 0.03 |
| 600 | 10²⁰ | 0.9966 | 0.3009 | 0.2051 | 0.1168 | −0.06398 | −0.01314 | −0.04 |
| 900 | 10¹⁷ | 0.8901 | 0.2652 | 0.1877 | 0.1056 | −0.08232 | −0.06737 | −0.29 |
| 900 | 10¹⁹ | 0.8886 | 0.2647 | 0.1875 | 0.1055 | −0.08279 | −0.06852 | −0.29 |
| 900 | 10²⁰ | 0.8750 | 0.2604 | 0.1855 | 0.1046 | −0.08675 | −0.07843 | −0.35 |

### Limits

A mass's error bar is its largest change when a tenth of the k-points is left out of the fit. That covers the sampling alone, and not the functional or the model. Along (−0.19, 0.98, 0.02) and (0.01, −0.01, 1.00) the holes' mass is over 3, so their motion that way would be by hopping, and band transport's values along it aren't to be believed. Along (0.20, 0.94, 0.26) the electrons' mass is over 3, so their motion that way would be by hopping, and band transport's values along it aren't to be believed. Spin–orbit coupling is left out of S2, though heavy elements make up much of a band edge in the run that relaxed the cell, so that side's mass is uncertain. No Boltzmann mobility is given. It would need the static permittivity and the elastic constants of this cell from DFT. Whether the crystal can be doped is a question for its defects.
